# Simulated properties of LiErAlPbBr9, polymorph F3

The nominal charges in LiErAlPbBr9 are Li +1, Er +3, Al +3, Pb +2 and Br -1. A structure search gave the polymorphs and their orderings their names. “The learned potential” is the interatomic potential of that search. Our DFT code, like VASP, is a plane-wave DFT code. r²SCAN+EpsX is a hybrid whose share of exact exchange is set by the crystal's calculated ε∞. These logs supplement a report on the compound, whose other calculations supply the inputs that aren't derived here.

F3-1, one ordering of polymorph F3, as relaxed in r²SCAN+rVV10 with no U, in fractional coordinates:
P1; a 7.855, b 10.013, c 11.023, α 94.6, β 106.9, γ 91.9
Li 0.440 0.479 0.388
Li 0.624 0.381 0.046
Er 0.162 0.369 0.071
Er 0.830 0.667 0.927
Al 0.207 0.787 0.512
Al 0.806 0.249 0.503
Pb 0.004 0.025 0.787
Pb 0.989 0.994 0.215
Br 0.452 0.540 0.173
Br 0.666 0.844 0.054
Br 0.245 0.561 0.521
Br 0.307 0.883 0.721
Br 0.909 0.830 0.425
Br 0.862 0.183 0.994
Br 0.247 0.257 0.300
Br 0.938 0.541 0.159
Br 0.765 0.475 0.508
Br 0.702 0.163 0.289
Br 0.650 0.149 0.623
Br 0.134 0.854 0.016
Br 0.755 0.788 0.707
Br 0.058 0.493 0.850
Br 0.102 0.205 0.587
Br 0.556 0.488 0.841
Br 0.357 0.874 0.382
Br 0.349 0.193 0.967
Li has 4 or 5 Br at 2.51–2.90 Å; Er has 6 Br at 2.66–2.86 Å; Al has 4 Br at 2.30–2.33 Å; Pb has 7 Br at 2.92–3.26 Å.
By those neighbours, the Li polyhedra share corners with one another and form isolated groups; the Er polyhedra share edges with one another and form isolated groups; no two Al share an anion; the Pb polyhedra share edges with one another and form isolated groups. All the bonds between cations and anions together form a three-dimensional network.

A calculation below may use another cell or other axes, or relax the structure again.

## Magnetism of LiErAlPbBr9, polymorph F3

These runs look for the magnetic ground state. They fix a Hubbard U, try several fillings of the open shells, and go on to compare spin orders where there are any to compare.

Starting structure, polymorph F3 (state F3-1), as r²SCAN+rVV10 relaxed it
atoms  volume (Å³ an atom)
26     31.746

Our DFT code, linear response in r²SCAN+U, polymorph F3, in a first state, with U in = Er 4.0 eV, cell repeated 1×1×1
Crystal: 26 atoms, lattice volume = 825.397 Å³
The response gave no U.

Mean energy of the shell's filled levels (eV), polymorph F3, and the U at which r²SCAN+U meets HSE06: U in + (HSE06 − at U in) / (at U in + 1 − at U in)
element  measured from                       HSE06   at U in  at U in + 1  U (eV)
Er       the mean of the filled Br p levels  -3.896  -3.941   -4.507       3.92

Mean energy of the shell's filled levels (eV), polymorph F3, and the U at which r²SCAN+U meets HSE06: U in + (HSE06 − at U in) / (at U in + 1 − at U in)
element  measured from                       HSE06   at U in  at U in + 1  U (eV)
Er       the mean of the filled Br p levels  -3.896  -3.905   -4.469       3.9

U by element, polymorph F3. The U used comes from the state before the last search, as the mean over that element's sites, and the last column is how far it moves when recalculated in that search's lowest state
element  U used (eV)  from              change (eV)
Er       3.92         matched to HSE06  -0.02

Occupation-matrix control in r²SCAN+U, polymorph F3, Er with 11 electrons: 63 of 63 starts converged (its two orbital bases give 63 distinct high-spin fillings), and the lowest 10 are listed.

start                                                                              above lowest (eV an ion)  gap (eV)  moments (μB)
↑ z3 xz2 yz2 z(x2-y2) xyz x(x2-3y2) y(3x2-y2), ↓ xz2 yz2 z(x2-y2) xyz              0.0000                    3.20      Er +3.00,+3.00
↑ x3 y3 z3 x(y2-z2) y(z2-x2) z(x2-y2) xyz, ↓ y3 x(y2-z2) z(x2-y2) xyz              0.0000                    3.21      Er +3.00,+3.00
↑ z3 xz2 yz2 z(x2-y2) xyz x(x2-3y2) y(3x2-y2), ↓ z(x2-y2) xyz x(x2-3y2) y(3x2-y2)  0.0137                    3.19      Er +3.00,+3.00
↑ z3 xz2 yz2 z(x2-y2) xyz x(x2-3y2) y(3x2-y2), ↓ yz2 z(x2-y2) xyz x(x2-3y2)        0.0266                    3.18      Er +3.01,+3.01
↑ z3 xz2 yz2 z(x2-y2) xyz x(x2-3y2) y(3x2-y2), ↓ z3 yz2 xyz x(x2-3y2)              0.0267                    3.17      Er +3.01,+3.01
↑ z3 xz2 yz2 z(x2-y2) xyz x(x2-3y2) y(3x2-y2), ↓ xz2 z(x2-y2) xyz y(3x2-y2)        0.0275                    3.17      Er +3.01,+3.01
↑ z3 xz2 yz2 z(x2-y2) xyz x(x2-3y2) y(3x2-y2), ↓ z3 xz2 xyz y(3x2-y2)              0.0276                    3.17      Er +3.01,+3.01
↑ z3 xz2 yz2 z(x2-y2) xyz x(x2-3y2) y(3x2-y2), ↓ z3 xz2 yz2 z(x2-y2)               0.1602                    3.07      Er +3.00,+3.00
↑ z3 xz2 yz2 z(x2-y2) xyz x(x2-3y2) y(3x2-y2), ↓ xz2 yz2 z(x2-y2) x(x2-3y2)        0.3132                    2.92      Er +3.00,+3.00
↑ x3 y3 z3 x(y2-z2) y(z2-x2) z(x2-y2) xyz, ↓ x3 y3 x(y2-z2) z(x2-y2)               0.3132                    2.92      Er +3.00,+3.00

The routes to the ground state at that U, polymorph F3. Each is named for its start, which the run is free to leave. The fillings tried have the nominal charge's count of electrons, or one within an electron of it. Where none of them beat the state that the search began with, an element's lowest filling is that state's
route                          E (eV)         gap (eV)  moments (μB)
lowest of all                  -99843.56633   3.204     Er +3.00,+3.00
each element's lowest filling  -99843.56633   3.204     Er +3.00,+3.00
Our code's search              -99843.56633   3.204     Er +3.00,+3.00
U-ramping                      not converged            none

Unlike fillings after relaxation of the cell and atoms in r²SCAN+U+D4, polymorph F3. The spin orders are calculated on filling 2
state      atoms  volume (Å³ an atom)  space group  E (eV)        gap (eV)  moments (μB)
filling 1  26     32.462               P1           -99845.71475  3.185     Er +3.00,+3.00
filling 2  26     32.467               P1           -99845.71478  3.182     Er +3.00,+3.00

The primitive cell to which the supercells and wavevectors below refer, and its spins, polymorph F3
a =   7.9164  -0.0003   0.0082  (Å; length 7.916)
b =  -0.3327  10.0846   0.0029  (Å; length 10.090)
c =  -3.2042  -1.0002  10.5702  (Å; length 11.090)
element  fractional position   moment (μB)
Er       0.1607 0.3680 0.0712  +3.00
Er       0.8317 0.6683 0.9276  +3.00

Collinear spin orders in r²SCAN+U, polymorph F3, with the occupation matrices held (which in tests changed such energies by up to about a third): the lowest 14 of 18, each against parallel spins in its own supercell (rows of the matrix on the primitive cell)
supercell    spins   above parallel (meV a primitive cell)  gap (eV)
200/010/001  uudd    -0.184                                 3.19
101/010/002  uddu    -0.183                                 3.19
101/010/003  ududdu  -0.183                                 3.19
110/020/001  uudd    -0.183                                 3.19
101/011/002  uddu    -0.182                                 3.19
100/010/003  uududd  -0.182                                 3.19
100/010/001  ud      -0.181                                 3.19
100/010/002  uudd    -0.181                                 3.19
100/030/001  ududdu  -0.178                                 3.19
100/011/002  uudd    -0.178                                 3.19
100/020/001  uddu    -0.177                                 3.18
101/010/003  uududd  -0.063                                 3.18
101/011/002  uudd    -0.010                                 3.19
110/020/001  uddu    -0.010                                 3.19

The order that is called the lowest from here on, polymorph F3
ud in 100/010/001
It lies 0.002 meV a primitive cell above uudd in 200/010/001, and is taken because a near-tie goes to the earlier supercell in a fixed list, and to parallel spins.

Heisenberg fit, E = −Σ J s·s′ over pairs of unit spins within 10.25 Å, polymorph F3: 18 orders, rms energy 0.142 meV, rms miss of an order that is left out 0.001 meV
pair   distance (Å)  pairs a cell  J (meV)  error (meV)
Er–Er  4.17–4.17     1             -0.088   0.000
Er–Er  6.67–6.67     1             -0.001   0.000
Er–Er  7.33–7.33     1             -0.002   0.000
Er–Er  7.92–7.92     2             -0.001   0.000
Er–Er  9.28–9.28     1             -0.000   0.000
Er–Er  9.64–9.64     1             0.000    0.000
Er–Er  10.09–10.09   2             -0.000   0.000

Our DFT code, HSE06, polymorph F3, the lowest order, run in supercell 100/010/002
Crystal: 52 atoms, lattice volume = 1688.277 Å³
Magnetization: 0.0000 μB (210.0000 up, 210.0000 down)
Absolute magnetization: 12.1558 μB (∫|ρ↑−ρ↓|, with the PAW one-centre terms)
E sigma→0 (E₀):  -199297.333104 eV

Our DFT code, HSE06, polymorph F3, a rival (uudd in 100/010/002), run in supercell 100/010/002
Crystal: 52 atoms, lattice volume = 1688.277 Å³
Magnetization: 0.0000 μB (210.0000 up, 210.0000 down)
Absolute magnetization: 12.1557 μB (∫|ρ↑−ρ↓|, with the PAW one-centre terms)
E sigma→0 (E₀):  -199297.333121 eV

That rival above the lowest order, polymorph F3. It is the closest among the orders that fit one supercell with the lowest, kept their moments before the hybrid and differ from it in the fitted pairs' alignments. The hybrid's difference is rounded to a hundredth of a meV
functional  meV a primitive cell
r²SCAN+U    0.001
HSE06       -0.010
other orders that lie below that rival in r²SCAN+U and weren't run in HSE06: 6, the nearest within 0.000 meV of the lowest

Classical Monte Carlo on the fitted couplings, without anisotropy, polymorph F3. The order parameter m is the root of the spins' share in their strongest wavevector, and the other columns are the largest cell's. χ is from the net moment's mean square with nothing subtracted, so in a cell with a net moment it grows with the cell
T (K)    m, 576 spins  m, 1280 spins  m, 3840 spins  C (k_B a spin)  χ (μB/T a spin)  net moment / saturation  wavevector
0.00722  0.749         0.741          0.742          1.19            1.92             0.001                    0.5 0 0
0.00958  0.618         0.605          0.601          1.27            1.98             0.001                    0.5 0 0
0.0127   0.439         0.291          0.213          0.95            2.07             0.002                    0.5 0 0.1
0.0169   0.236         0.170          0.109          1.03            1.91             0.002                    0.5 0.083 0.9
0.0224   0.194         0.138          0.087          0.65            1.85             0.002                    0.438 0 0.9

Peaks in that Monte Carlo, polymorph F3
spins  peak of m's variance (K)  maximum of smoothed C (K)  its height (k_B a spin)
576    0.01                      0.00775                    1.22
1280   0.01                      0.0118                     1.30
3840   0.01                      0.00958                    1.32
peak of m's variance for 8 sets of couplings drawn from the fit's errors, each cooled through half as many temperatures, 576 spins (K): 0.01, 0.01, 0.01, 0.02, 0.01, 0.01, 0.01, 0.01
their standard deviation (K): 0.0
m at the lowest temperature (0.00722 K), from the smallest cell to the largest: 0.749, 0.741, 0.742
the largest cell's strongest wavevector at the 5 temperatures below the peak: 0.5 0 0 at 5
its highest m there: 0.742

The lowest order after its own relaxation in r²SCAN+U+D4, polymorph F3
state         atoms  volume (Å³ an atom)  space group  E (eV)        gap (eV)  moments (μB)
lowest order  26     32.467               P1           -99845.71495  3.183     Er +3.00,-3.00



Our DFT code, the run with spin–orbit coupling, polymorph F3. Fully relativistic potentials give this energy a zero of its own.
r²SCAN+U gives a shell that isn't half full too little orbital moment, in an f shell by several times, so its orbital and total moments here are unreliable
Magnetization: |M| = 5.9022 μB,  M = (-5.9022, +0.0001, +0.0001) μB
E sigma→0 (E₀):  -99670.286048 eV
--- Hubbard shell moments (per corrected site; Tr N in electrons; μ in μ_B) ---
  shell 0 (Er): Tr N=10.9954  μ_S=(-2.9064, -0.0000, +0.0000)  μ_L=(-0.9749, -0.0011, +0.0001)  μ=(-3.8814, -0.0012, +0.0001)
  shell 1 (Er): Tr N=10.9934  μ_S=(-2.9078, +0.0000, -0.0000)  μ_L=(-0.9801, +0.0015, -0.0023)  μ=(-3.8879, +0.0016, -0.0023)

Our DFT code, high-frequency dielectric tensor by linear response in HSE06, polymorph F3, and the hybrid's share of exact exchange
  3.156    0.014   -0.033
  0.014    3.405   -0.029
 -0.033   -0.029    3.351
3 / trace = 3 / 9.912 = 0.303
Our DFT code warned that the k-mesh looks too coarse for this response.

On the structure relaxed in r2SCAN+EpsX+D4, polymorph F3 (26 atoms, P1, 32.092 Å³ an atom). The gaps are between the points of a coarse k-mesh, and so are upper limits
method and order                E (eV)        gap (eV)  net moment (μB)  moments (μB)
r2SCAN+EpsX+D4, lowest order    -99819.60243  5.939     0.0              Er +3.01,-3.01
r2SCAN+EpsX+D4, parallel spins  -99819.6023   5.937     6.0              Er +3.01,+3.01
HSE06+D4, lowest order          -99653.88387  4.189     0.0              Er +2.99,-2.99

The lowest order's own cell after that relaxation, and its moments over 0.3 μB, polymorph F3
a =   7.8867   0.0041   0.0089  (Å; length 7.887)
b =  -0.3258  10.0440  -0.0038  (Å; length 10.049)
c =  -3.1917  -1.0049  10.5299  (Å; length 11.049)
element  fractional position   moment (μB)
Er       0.1620 0.3684 0.0716  +3.01
Er       0.8294 0.6681 0.9273  -3.01

### Limits

An order is the lowest only among the collinear ones that were tried, and on the one state of the open shells that they started from. Any temperature is for classical spins with fitted couplings. For an open f shell that isn't half filled, those leave out the shell's large anisotropy, and the temperature is no prediction.

## Charges and bonding of LiErAlPbBr9 in polymorph F3

Values are for ordering F3-1 (P1) alone. It stands for 100% of this polymorph's weight at 300 K, which includes any orderings that have no DFT of their own.

Bader's analysis divides space at the surfaces across which the electron density has no gradient, so that each nucleus has a basin. The basins were found in the density of all electrons, rebuilt from the projector-augmented waves, with the weights of Yu and Trinkle in critic2. The smooth valence density was then added up in them, since a grid can't resolve the cusps at the nuclei.

The cell has 26 atoms, and these vectors in Å, which fix the axes x, y and z and all fractional coordinates: a₁ = (7.8552, -0.0027, -0.0050); a₂ = (-0.3331, 10.0075, -0.0009); a₃ = (-3.1965, -0.9960, 10.5021). The 4f electrons of Er are kept in the core, so their levels, moments and transitions are left out. The density is that of r²SCAN+rVV10 in VASP at 600 eV, on a 3×3×2 mesh of k-points, and is tabulated on a grid of 144×180×192 points.

```
       N       E                     dE             d eps       ncg     rms          rms(c)
DAV:   1    -0.475423358054E+03   -0.47542E+03   -0.44417E+00  3330   0.113E+01    0.290E+00
DAV:   2    -0.475403894569E+03    0.19463E-01   -0.29086E-01  3960   0.263E+00    0.194E+00
DAV:   3    -0.475399912788E+03    0.39818E-02   -0.11139E-01  3870   0.135E+00    0.806E-01
DAV:   4    -0.475399351117E+03    0.56167E-03   -0.16683E-02  3750   0.460E-01    0.265E-01
DAV:   5    -0.475399340808E+03    0.10309E-04   -0.25238E-03  4035   0.178E-01    0.603E-02
DAV:   6    -0.475399337648E+03    0.31605E-05   -0.41105E-04  3990   0.755E-02    0.345E-02
DAV:   7    -0.475399346948E+03   -0.93007E-05   -0.91230E-05  2955   0.327E-02    0.112E-02
DAV:   8    -0.475399353162E+03   -0.62139E-05   -0.62143E-06  1785   0.225E-02
   1 F= -.47539935E+03 E0= -.47539935E+03  d E =-.609663E-18
```

This is critic2's table, with the atoms in order of atomic number. Volumes are in bohr³, each of 0.14818 Å³. The last column has the valence electrons in each basin, and the columns cp, ncp and mult, which label the sites, aren't used. Nor are Pop and Lap, the sums of the whole density and its Laplacian, which the cusps spoil.

```
* Integrated atomic properties
# Integrable properties 1 to 4
# Id   cp   ncp   Name  Z   mult     Volume            Pop             Lap          electrons
  1    1    1      Li   3   --   2.72698707E+01  2.10092772E+00  3.29092179E-01  2.10125117E+00
  2    2    2      Li   3   --   2.83458047E+01  2.08942271E+00 -4.19231996E-01  2.08943307E+00
  3    3    3      Al   13  --   3.70150836E+01  1.06072821E+01 -2.68722113E-01  6.94668759E-01
  4    4    4      Al   13  --   3.69148377E+01  1.06164153E+01 -3.41465082E-02  6.95532245E-01
  5    5    5      Br   35  --   2.81328541E+02  3.75644421E+01  1.67566243E+00  7.75053075E+00
  6    6    6      Br   35  --   2.74614001E+02  3.48340562E+01 -2.89483744E-02  7.61451867E+00
  7    7    7      Br   35  --   2.84835978E+02  3.90711651E+01  9.22213572E-01  7.79431670E+00
  8    8    8      Br   35  --   2.74222416E+02  3.49248658E+01  2.30702299E-01  7.71390093E+00
  9    9    9      Br   35  --   2.69666754E+02  3.45109935E+01  4.14684807E-01  7.73310480E+00
  10   10   10     Br   35  --   2.49646087E+02  3.85094815E+01 -2.34793390E+00  7.68105700E+00
  11   11   11     Br   35  --   2.60929908E+02  3.43469901E+01  6.41596059E-02  7.71086968E+00
  12   12   12     Br   35  --   2.60370109E+02  3.45866822E+01  2.59225899E-01  7.72007007E+00
  13   13   13     Br   35  --   2.82220804E+02  3.44642336E+01  4.13152535E-01  7.79635866E+00
  14   14   14     Br   35  --   2.71504715E+02  3.45857188E+01 -1.74565110E+00  7.74608165E+00
  15   15   15     Br   35  --   2.87327009E+02  3.48937479E+01 -7.76922554E-01  7.73394701E+00
  16   16   16     Br   35  --   2.56247309E+02  3.47703591E+01  1.56091574E-02  7.62446102E+00
  17   17   17     Br   35  --   2.57980286E+02  3.53850529E+01 -2.76407241E-01  7.61696962E+00
  18   18   18     Br   35  --   2.66013131E+02  3.48081258E+01 -2.35473138E+00  7.66345726E+00
  19   19   19     Br   35  --   2.72262239E+02  3.55353788E+01  4.26187727E-01  7.73747350E+00
  20   20   20     Br   35  --   2.88027386E+02  3.48205233E+01 -2.59480411E-01  7.70677773E+00
  21   21   21     Br   35  --   2.92175462E+02  3.45949696E+01 -3.95371934E-01  7.74352927E+00
  22   22   22     Br   35  --   2.69147688E+02  3.45664618E+01  4.17358656E+00  7.69266553E+00
  23   23   23     Er   68  --   1.01839727E+02  6.35149294E+01  2.60157962E-01  7.05302635E+00
  24   24   24     Er   68  --   1.03408031E+02  6.50549554E+01 -1.92524670E-01  7.04974077E+00
  25   25   25     Pb   82  --   1.68041268E+02  7.68791755E+01  1.62600817E-01  1.47660046E+01
  26   26   26     Pb   82  --   1.68699763E+02  7.87481641E+01 -2.46963368E-01  1.47702527E+01
------------------------------------------------------------------------------------------------
  Sum                            5.57005421E+03  9.46384520E+02 -7.28656024E-11  1.88000000E+02
```

critic2 took 11.2 s, reading the grids included, with 16 threads (AMD EPYC).

The basins hold 188.000 of the cell's 188 valence electrons, and fill 825.40 of its 825.40 Å³. An atom's charge is the valence count that the calculation gives it, less the electrons N in its basin. Its radius is that of a sphere of the basin's volume.

| Site | Atoms | Fractional position | Valence | N | Charge (e) | Volume (Å³) | Radius (Å) |
| --- | --- | --- | --- | --- | --- | --- | --- |
| Li1 | 1 | 0.440 0.479 0.388 | 3 | 2.101 | +0.899 | 4.04 | 0.99 |
| Li2 | 1 | 0.624 0.381 0.046 | 3 | 2.089 | +0.911 | 4.20 | 1.00 |
| Er1 | 1 | 0.162 0.369 0.071 | 9 | 7.053 | +1.947 | 15.09 | 1.53 |
| Er2 | 1 | 0.830 0.667 0.927 | 9 | 7.050 | +1.950 | 15.32 | 1.54 |
| Al1 | 1 | 0.207 0.787 0.512 | 3 | 0.695 | +2.305 | 5.49 | 1.09 |
| Al2 | 1 | 0.806 0.249 0.503 | 3 | 0.696 | +2.304 | 5.47 | 1.09 |
| Pb1 | 1 | 0.004 0.025 0.787 | 16 | 14.766 | +1.234 | 24.90 | 1.81 |
| Pb2 | 1 | 0.989 0.994 0.215 | 16 | 14.770 | +1.230 | 25.00 | 1.81 |
| Br1 | 1 | 0.452 0.540 0.173 | 7 | 7.750 | -0.750 | 41.69 | 2.15 |
| Br2 | 1 | 0.666 0.844 0.054 | 7 | 7.614 | -0.614 | 40.69 | 2.13 |
| Br3 | 1 | 0.245 0.561 0.521 | 7 | 7.794 | -0.794 | 42.21 | 2.16 |
| Br4 | 1 | 0.307 0.883 0.721 | 7 | 7.714 | -0.714 | 40.64 | 2.13 |
| Br5 | 1 | 0.909 0.830 0.425 | 7 | 7.733 | -0.733 | 39.96 | 2.12 |
| Br6 | 1 | 0.862 0.183 0.994 | 7 | 7.681 | -0.681 | 36.99 | 2.07 |
| Br7 | 1 | 0.247 0.257 0.300 | 7 | 7.711 | -0.711 | 38.67 | 2.10 |
| Br8 | 1 | 0.938 0.541 0.159 | 7 | 7.720 | -0.720 | 38.58 | 2.10 |
| Br9 | 1 | 0.765 0.475 0.508 | 7 | 7.796 | -0.796 | 41.82 | 2.15 |
| Br10 | 1 | 0.702 0.163 0.289 | 7 | 7.746 | -0.746 | 40.23 | 2.13 |
| Br11 | 1 | 0.650 0.149 0.623 | 7 | 7.734 | -0.734 | 42.58 | 2.17 |
| Br12 | 1 | 0.134 0.854 0.016 | 7 | 7.625 | -0.625 | 37.97 | 2.09 |
| Br13 | 1 | 0.755 0.788 0.707 | 7 | 7.617 | -0.617 | 38.23 | 2.09 |
| Br14 | 1 | 0.058 0.493 0.850 | 7 | 7.663 | -0.663 | 39.42 | 2.11 |
| Br15 | 1 | 0.102 0.205 0.587 | 7 | 7.737 | -0.737 | 40.35 | 2.13 |
| Br16 | 1 | 0.556 0.488 0.841 | 7 | 7.707 | -0.707 | 42.68 | 2.17 |
| Br17 | 1 | 0.357 0.874 0.382 | 7 | 7.744 | -0.744 | 43.30 | 2.18 |
| Br18 | 1 | 0.349 0.193 0.967 | 7 | 7.693 | -0.693 | 39.88 | 2.12 |

For an error bar the charges were found again in r²SCAN with lighter settings: 500 eV, a 2×1×1 mesh, a grid of 108×144×160 points and no rVV10.

```
* Integrated atomic properties
# Integrable properties 1 to 4
# Id   cp   ncp   Name  Z   mult     Volume            Pop             Lap          electrons
  1    1    1      Li   3   --   2.74298328E+01  2.10177714E+00 -4.29377976E-02  2.10192359E+00
  2    2    2      Li   3   --   2.85080626E+01  2.08923079E+00  1.07212098E+00  2.08988191E+00
  3    3    3      Al   13  --   3.74151442E+01  1.04874672E+01 -4.95589504E-02  7.00304388E-01
  4    4    4      Al   13  --   3.72582242E+01  1.06825768E+01 -3.58243117E-01  7.00453350E-01
  5    5    5      Br   35  --   2.81158092E+02  3.56553045E+01 -7.65786636E-01  7.75036207E+00
  6    6    6      Br   35  --   2.74267297E+02  3.43032175E+01 -2.43114384E-01  7.61503808E+00
  7    7    7      Br   35  --   2.84795784E+02  3.43637427E+01  1.06822236E+00  7.79253447E+00
  8    8    8      Br   35  --   2.74269234E+02  3.52174884E+01 -7.81078470E-01  7.71358644E+00
  9    9    9      Br   35  --   2.69620741E+02  3.46494639E+01  2.93624583E-01  7.73193137E+00
  10   10   10     Br   35  --   2.49609331E+02  3.50514070E+01  1.29961755E+00  7.68213274E+00
  11   11   11     Br   35  --   2.60905038E+02  3.57278222E+01  7.59883589E-01  7.71167830E+00
  12   12   12     Br   35  --   2.60381942E+02  3.48330703E+01 -8.27993116E-01  7.72040654E+00
  13   13   13     Br   35  --   2.82023595E+02  3.42168370E+01 -1.15098230E-01  7.79437032E+00
  14   14   14     Br   35  --   2.71695550E+02  3.42889943E+01 -3.58572721E-01  7.74650695E+00
  15   15   15     Br   35  --   2.87179143E+02  3.41620501E+01 -7.28760376E-01  7.73404561E+00
  16   16   16     Br   35  --   2.56279602E+02  3.41714843E+01  4.93543320E-01  7.62626530E+00
  17   17   17     Br   35  --   2.58009556E+02  3.40638578E+01  8.37075919E-01  7.61813390E+00
  18   18   18     Br   35  --   2.66148945E+02  3.84769477E+01  2.99501918E-01  7.66342636E+00
  19   19   19     Br   35  --   2.72154072E+02  3.47762641E+01  5.94927357E-01  7.73597686E+00
  20   20   20     Br   35  --   2.87869206E+02  3.44739081E+01 -1.01069004E+00  7.70696705E+00
  21   21   21     Br   35  --   2.91878776E+02  3.45641639E+01 -6.58476057E-01  7.74306207E+00
  22   22   22     Br   35  --   2.68733172E+02  3.46649884E+01 -1.43558813E+00  7.69330276E+00
  23   23   23     Er   68  --   1.02021669E+02  6.29856070E+01 -1.10294303E-02  7.05469005E+00
  24   24   24     Er   68  --   1.03696621E+02  6.30020823E+01  6.37244678E-01  7.05165832E+00
  25   25   25     Pb   82  --   1.68019513E+02  7.39265716E+01  9.00980794E-02  1.47583625E+01
  26   26   26     Pb   82  --   1.68726067E+02  7.64133312E+01 -5.89328871E-02  1.47629989E+01
------------------------------------------------------------------------------------------------
  Sum                            5.57005421E+03  9.29349656E+02 -9.04951114E-12  1.88000000E+02
```

critic2 took 6.5 s, reading the grids included, with 16 threads (AMD EPYC).

Then they were found with those settings in the hybrid HSE06.

```
       N       E                     dE             d eps       ncg     rms          rms(c)
DAV:   1    -0.114972614938E+03   -0.11497E+03   -0.73806E+00   660   0.214E+01    0.843E+00
DAV:   2    -0.114930667736E+03    0.41947E-01   -0.21768E-01   750   0.237E+00    0.738E+00
DAV:   3    -0.114879830109E+03    0.50838E-01   -0.66593E-02   630   0.202E+00    0.580E+00
DAV:   4    -0.114862626397E+03    0.17204E-01   -0.27923E-02   660   0.128E+00    0.442E+00
DAV:   5    -0.114856849353E+03    0.57770E-02   -0.89442E-03   600   0.745E-01    0.328E+00
DAV:   6    -0.114854756042E+03    0.20933E-02   -0.29934E-03   540   0.438E-01    0.242E+00
DAV:   7    -0.114853994966E+03    0.76108E-03   -0.14913E-03   600   0.274E-01    0.178E+00
DAV:   8    -0.114853690943E+03    0.30402E-03   -0.40555E-04   480   0.167E-01    0.132E+00
DAV:   9    -0.114853565920E+03    0.12502E-03   -0.20669E-04   420   0.112E-01    0.983E-01
DAV:  10    -0.114853514410E+03    0.51510E-04   -0.11839E-04   420   0.101E-01    0.731E-01
DAV:  11    -0.114853497130E+03    0.17279E-04   -0.96363E-05   420   0.755E-02    0.542E-01
DAV:  12    -0.114853494846E+03    0.22840E-05   -0.73811E-05   420   0.776E-02    0.402E-01
DAV:  13    -0.114853496513E+03   -0.16661E-05   -0.47383E-05   420   0.627E-02    0.297E-01
DAV:  14    -0.114853499463E+03   -0.29500E-05   -0.28561E-05   420   0.608E-02
   1 F= -.11485350E+03 E0= -.11485350E+03  d E =-.350793E-84
```

```
* Integrated atomic properties
# Integrable properties 1 to 4
# Id   cp   ncp   Name  Z   mult     Volume            Pop             Lap          electrons
  1    1    1      Li   3   --   2.78051046E+01  2.10798033E+00 -1.81568103E-02  2.10787437E+00
  2    2    2      Li   3   --   2.89548740E+01  2.09602172E+00  1.00953727E+00  2.09633907E+00
  3    3    3      Al   13  --   3.82597685E+01  1.05114989E+01 -6.54457065E-02  7.23850593E-01
  4    4    4      Al   13  --   3.81023892E+01  1.07066675E+01 -3.58476427E-01  7.24062472E-01
  5    5    5      Br   35  --   2.80829945E+02  3.56543220E+01 -6.80558120E-01  7.74829936E+00
  6    6    6      Br   35  --   2.74637652E+02  3.43111229E+01 -2.33918003E-01  7.62297762E+00
  7    7    7      Br   35  --   2.84310621E+02  3.43560029E+01  1.11225153E+00  7.78498587E+00
  8    8    8      Br   35  --   2.74411984E+02  3.52169020E+01 -7.48866430E-01  7.71385513E+00
  9    9    9      Br   35  --   2.69849733E+02  3.46488173E+01  3.35993974E-01  7.73193206E+00
  10   10   10     Br   35  --   2.50029833E+02  3.50590850E+01  1.28592525E+00  7.68922090E+00
  11   11   11     Br   35  --   2.61136038E+02  3.57322325E+01  7.10891166E-01  7.71576920E+00
  12   12   12     Br   35  --   2.60404102E+02  3.48330633E+01 -1.02842024E+00  7.71958659E+00
  13   13   13     Br   35  --   2.81579251E+02  3.42090153E+01 -1.04434358E-01  7.78657479E+00
  14   14   14     Br   35  --   2.71750456E+02  3.42875521E+01 -3.44199643E-01  7.74511665E+00
  15   15   15     Br   35  --   2.87366039E+02  3.41602688E+01 -7.22202795E-01  7.73315936E+00
  16   16   16     Br   35  --   2.56897775E+02  3.41817870E+01  4.52671309E-01  7.63636581E+00
  17   17   17     Br   35  --   2.58472478E+02  3.40716520E+01  8.10053113E-01  7.62631088E+00
  18   18   18     Br   35  --   2.66266823E+02  3.84791245E+01  2.59797798E-01  7.66517109E+00
  19   19   19     Br   35  --   2.72359671E+02  3.47751787E+01  6.24521437E-01  7.73547834E+00
  20   20   20     Br   35  --   2.87747414E+02  3.44756220E+01 -1.06793754E+00  7.70819331E+00
  21   21   21     Br   35  --   2.92082790E+02  3.45623438E+01 -6.43156205E-01  7.74220193E+00
  22   22   22     Br   35  --   2.68899124E+02  3.46698519E+01 -1.40050131E+00  7.69779772E+00
  23   23   23     Er   68  --   1.02102060E+02  6.29784499E+01  3.23602528E-02  7.04757419E+00
  24   24   24     Er   68  --   1.03754616E+02  6.29945348E+01  6.55332745E-01  7.04415301E+00
  25   25   25     Pb   82  --   1.65662491E+02  7.38921373E+01  5.96198266E-02  1.47241279E+01
  26   26   26     Pb   82  --   1.66381178E+02  7.63789080E+01  6.73179228E-02  1.47290219E+01
------------------------------------------------------------------------------------------------
  Sum                            5.57005421E+03  9.29350143E+02 -1.22444693E-11  1.88000000E+02
```

The error bar is the root of the sum of the squares of the two changes in each element's mean. It covers the settings and the choice between these two functionals, and not the choice of how to divide space.

| Element | First run (e) | Lighter settings (e) | HSE06 (e) | ± |
| --- | --- | --- | --- | --- |
| Li | +0.905 | +0.904 | +0.898 | 0.006 |
| Er | +1.949 | +1.947 | +1.954 | 0.008 |
| Al | +2.305 | +2.300 | +2.276 | 0.024 |
| Pb | +1.232 | +1.239 | +1.273 | 0.035 |
| Br | -0.710 | -0.710 | -0.711 | 0.001 |

Hirshfeld's rule divides space otherwise. It shares the density at each point among the atoms in proportion to their free, neutral densities, and usually gives smaller charges. Here it was applied to the smooth valence density of the first run.

```
* Integrated atomic properties
# Integrable properties 1 to 4
# Id   cp   ncp   Name  Z   mult     Volume            Pop             Lap          electrons
  1    1    1      Li   3   --   1.43323335E+02  2.90569209E+00  1.65730673E+00  2.87412120E+00
  2    2    2      Li   3   --   1.30798517E+02  2.91180931E+00  1.72881355E+00  2.88049079E+00
  3    3    3      Al   13  --   1.77583233E+02  1.26565536E+01  2.83505549E+00  2.72996544E+00
  4    4    4      Al   13  --   1.75254563E+02  1.26635534E+01  2.80435843E+00  2.72921740E+00
  5    5    5      Br   35  --   2.20013000E+02  3.69735528E+01 -1.07917806E+00  7.17050694E+00
  6    6    6      Br   35  --   2.33231985E+02  3.44064835E+01 -7.53894659E-01  7.18927473E+00
  7    7    7      Br   35  --   2.24048519E+02  3.83758492E+01 -1.07452929E+00  7.10890679E+00
  8    8    8      Br   35  --   2.26546676E+02  3.43044520E+01 -9.38816930E-01  7.09917185E+00
  9    9    9      Br   35  --   2.22620315E+02  3.38789514E+01 -9.63232023E-01  7.10663652E+00
  10   10   10     Br   35  --   1.99653668E+02  3.79673293E+01 -1.06886937E+00  7.14559662E+00
  11   11   11     Br   35  --   2.08122189E+02  3.38207330E+01 -9.82245609E-01  7.19182685E+00
  12   12   12     Br   35  --   2.06302272E+02  3.39968958E+01 -1.09699821E+00  7.13587394E+00
  13   13   13     Br   35  --   2.20747536E+02  3.37621833E+01 -1.06201528E+00  7.10459765E+00
  14   14   14     Br   35  --   2.15437455E+02  3.39237204E+01 -1.06600794E+00  7.09067179E+00
  15   15   15     Br   35  --   2.37063517E+02  3.42658278E+01 -9.31965332E-01  7.11127039E+00
  16   16   16     Br   35  --   2.15303981E+02  3.43031890E+01 -8.67456711E-01  7.16168535E+00
  17   17   17     Br   35  --   2.13650983E+02  3.49435162E+01 -7.99262231E-01  7.17747129E+00
  18   18   18     Br   35  --   2.19682570E+02  3.43047059E+01 -8.92977156E-01  7.16070405E+00
  19   19   19     Br   35  --   2.25169068E+02  3.49007869E+01 -9.57602095E-01  7.10827116E+00
  20   20   20     Br   35  --   2.34516702E+02  3.43254672E+01 -8.60334006E-01  7.21738463E+00
  21   21   21     Br   35  --   2.39239357E+02  3.39599111E+01 -9.46900305E-01  7.11370209E+00
  22   22   22     Br   35  --   2.19061153E+02  3.40559536E+01 -9.42654684E-01  7.18774740E+00
  23   23   23     Er   68  --   2.25007603E+02  6.49972129E+01  2.53056229E+00  8.54333117E+00
  24   24   24     Er   68  --   2.38609001E+02  6.65517211E+01  2.61449383E+00  8.55000726E+00
  25   25   25     Pb   82  --   2.49173214E+02  7.76783453E+01  1.55847404E+00  1.55522177E+01
  26   26   26     Pb   82  --   2.49893798E+02  7.95501245E+01  1.55587555E+00  1.55593485E+01
------------------------------------------------------------------------------------------------
  Sum                            5.57005421E+03  9.46384520E+02  8.08767497E-10  1.88000000E+02
```

critic2 took 16.3 s, reading the grids included, with 16 threads (AMD EPYC).

| Element | Valence | Mean N | Hirshfeld charge (e) | Bader charge (e) |
| --- | --- | --- | --- | --- |
| Li | 3 | 2.877 | +0.123 | +0.905 |
| Er | 9 | 8.547 | +0.453 | +1.949 |
| Al | 3 | 2.730 | +0.270 | +2.305 |
| Pb | 16 | 15.556 | +0.444 | +1.232 |
| Br | 7 | 7.143 | -0.143 | -0.710 |

The nominal charges are oxidation states that were assumed with the composition, and not calculated, so they need not be this structure's. Against them the mean Bader charges are Li +0.90 for +1 (90%), Er +1.95 for +3 (65%), Al +2.30 for +3 (77%), Pb +1.23 for +2 (62%) and Br -0.71 for -1 (71%).

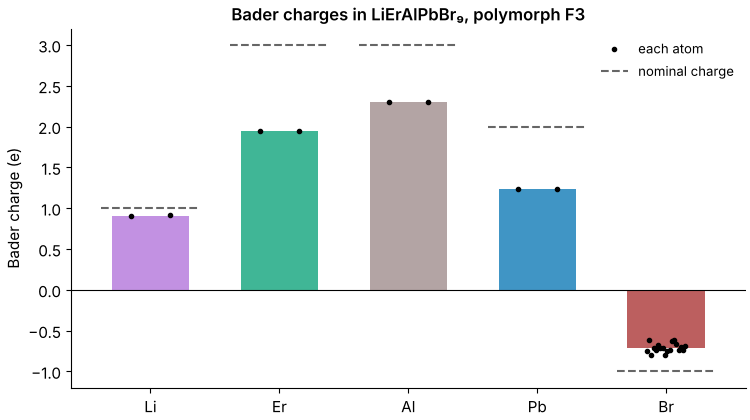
The Bader charge of each atom (dots) and each element's mean (bars), with the assumed nominal charges (dashed).

Neighbours are pairs with no third atom in the sphere that they span, and within 1.2 times either atom's nearest distance, with each distance scaled by the two covalent radii. A contact with under a fifth of the density of the densest one between the same elements is left out, as is one whose line dips twice. Along each pair's straight line the density of all electrons was interpolated, and its least value found. That lies close to the bond critical point of an unbent bond. It is low where closed shells touch, and higher where electrons are shared. Its place divides the distance into two radii.

| Pair | Distance (Å) | In the cell | Least density (e/Å³) | First radius (Å) | Second radius (Å) |
| --- | --- | --- | --- | --- | --- |
| Al1–Br3 | 2.295 | 1 | 0.430 | 0.83 | 1.47 |
| Al2–Br9 | 2.298 | 1 | 0.427 | 0.83 | 1.47 |
| Al1–Br17 | 2.304 | 1 | 0.424 | 0.83 | 1.47 |
| Al2–Br11 | 2.306 | 1 | 0.422 | 0.83 | 1.48 |
| Al2–Br15 | 2.312 | 1 | 0.417 | 0.83 | 1.48 |
| Al1–Br4 | 2.326 | 1 | 0.404 | 0.84 | 1.49 |
| Al1–Br5 | 2.329 | 1 | 0.403 | 0.84 | 1.49 |
| Al2–Br10 | 2.334 | 1 | 0.397 | 0.84 | 1.49 |
| Er2–Br16 | 2.655 | 1 | 0.397 | 1.27 | 1.38 |
| Er1–Br1 | 2.713 | 1 | 0.352 | 1.28 | 1.44 |
| Er2–Br13 | 2.717 | 1 | 0.346 | 1.28 | 1.44 |
| Er1–Br18 | 2.722 | 1 | 0.343 | 1.31 | 1.42 |
| Er1–Br14 | 2.748 | 1 | 0.325 | 1.29 | 1.46 |
| Er2–Br2 | 2.749 | 1 | 0.325 | 1.29 | 1.46 |
| Er1–Br7 | 2.750 | 1 | 0.325 | 1.29 | 1.46 |
| Er2–Br14 | 2.798 | 1 | 0.292 | 1.32 | 1.48 |
| Er1–Br8 | 2.813 | 1 | 0.283 | 1.32 | 1.49 |
| Er1–Br6 | 2.827 | 1 | 0.274 | 1.33 | 1.50 |
| Er2–Br8 | 2.860 | 1 | 0.255 | 1.34 | 1.52 |
| Er2–Br12 | 2.864 | 1 | 0.256 | 1.35 | 1.52 |
| Pb2–Br2 | 2.924 | 1 | 0.257 | 1.40 | 1.52 |
| Pb1–Br13 | 2.932 | 1 | 0.252 | 1.41 | 1.52 |
| Pb2–Br12 | 3.029 | 1 | 0.210 | 1.45 | 1.58 |
| Pb1–Br4 | 3.039 | 1 | 0.203 | 1.46 | 1.58 |
| Pb1–Br12 | 3.108 | 1 | 0.180 | 1.49 | 1.62 |
| Pb2–Br10 | 3.114 | 1 | 0.175 | 1.49 | 1.62 |
| Pb2–Br5 | 3.139 | 1 | 0.170 | 1.51 | 1.63 |
| Pb1–Br6 | 3.162 | 1 | 0.160 | 1.55 | 1.61 |
| Pb2–Br6 | 3.163 | 1 | 0.159 | 1.52 | 1.64 |
| Pb2–Br7 | 3.170 | 1 | 0.156 | 1.55 | 1.62 |
| Pb1–Br18 | 3.180 | 1 | 0.153 | 1.56 | 1.62 |
| Pb1–Br15 | 3.199 | 1 | 0.152 | 1.54 | 1.66 |
| Pb1–Br11 | 3.202 | 1 | 0.151 | 1.54 | 1.67 |
| Pb2–Br17 | 3.264 | 1 | 0.135 | 1.60 | 1.66 |
| Li2–Br16 | 2.505 | 1 | 0.118 | 0.80 | 1.70 |
| Li1–Br9 | 2.508 | 1 | 0.114 | 0.80 | 1.71 |
| Li1–Br1 | 2.524 | 1 | 0.112 | 0.81 | 1.72 |
| Li1–Br3 | 2.531 | 1 | 0.106 | 0.81 | 1.72 |
| Li1–Br7 | 2.596 | 1 | 0.090 | 0.83 | 1.77 |
| Li2–Br1 | 2.683 | 1 | 0.076 | 0.86 | 1.82 |
| Li2–Br18 | 2.715 | 1 | 0.069 | 0.87 | 1.85 |
| Li2–Br8 | 2.794 | 1 | 0.059 | 0.89 | 1.90 |
| Li2–Br6 | 2.903 | 1 | 0.043 | 0.93 | 1.97 |
| Li1–Er1 | 3.603 | 1 | 0.057 | 1.01 | 2.59 |
| Li2–Er1 | 3.721 | 1 | 0.044 | 1.00 | 2.72 |

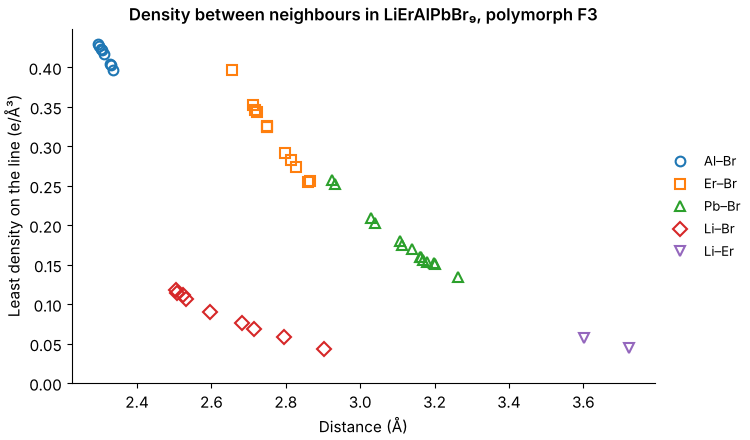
The least electron density on the straight line between each pair of neighbours, against their distance.

This is the density in e/Å³ along the densest contact of each pair of elements, against the share of the way from the first atom to the second.

| Share | Al–Br, 2.30 Å | Er–Br, 2.66 Å | Pb–Br, 2.92 Å | Li–Br, 2.51 Å | Li–Er, 3.60 Å |
| --- | --- | --- | --- | --- | --- |
| 0.15 | 12.3 | 28.3 | 20.2 | 1.78 | 0.393 |
| 0.20 | 3.77 | 8.76 | 8.19 | 0.561 | 0.102 |
| 0.25 | 1.24 | 4.06 | 3.19 | 0.211 | 0.0594 |
| 0.30 | 0.569 | 1.98 | 1.34 | 0.124 | 0.0584 |
| 0.35 | 0.433 | 0.984 | 0.647 | 0.124 | 0.064 |
| 0.40 | 0.452 | 0.556 | 0.374 | 0.16 | 0.0701 |
| 0.45 | 0.526 | 0.411 | 0.273 | 0.223 | 0.0752 |
| 0.50 | 0.635 | 0.407 | 0.261 | 0.318 | 0.0797 |
| 0.55 | 0.788 | 0.492 | 0.313 | 0.459 | 0.0863 |
| 0.60 | 0.992 | 0.653 | 0.428 | 0.665 | 0.105 |
| 0.65 | 1.26 | 0.901 | 0.629 | 0.953 | 0.168 |
| 0.70 | 1.68 | 1.25 | 0.94 | 1.35 | 0.382 |
| 0.75 | 2.82 | 1.83 | 1.42 | 2.12 | 1.05 |
| 0.80 | 7.8 | 3.9 | 2.63 | 5.09 | 2.95 |
| 0.85 | 30.3 | 15.8 | 9.83 | 20.7 | 8.23 |

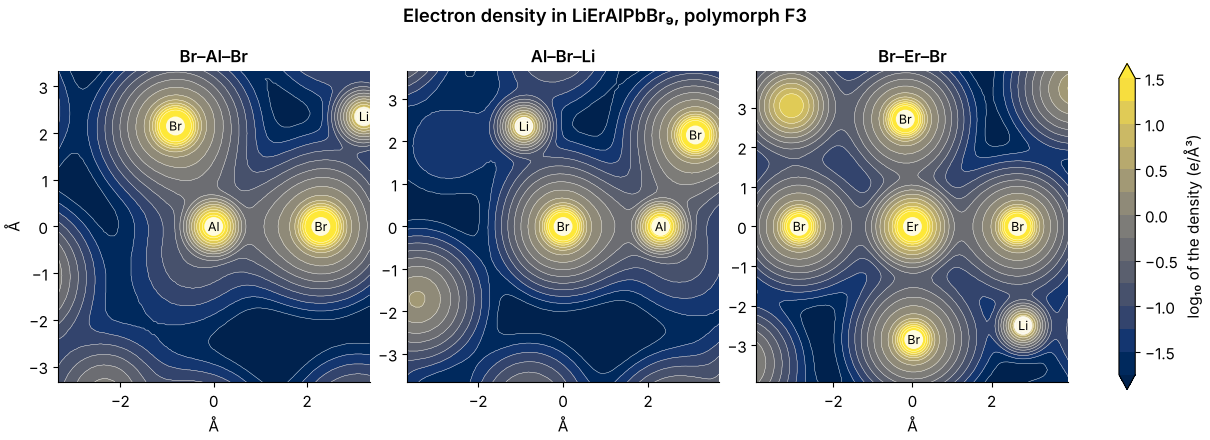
The density of all electrons in planes through Br–Al–Br, Al–Br–Li and Br–Er–Br, with contours a quarter of a decade apart. Atoms within 0.35 Å of a plane are labelled.

The electron localisation function, ELF, is near 1 where electrons pair, 0.5 in a uniform gas, and near 0 between closed shells. It was found from the smooth valence orbitals on a grid of 48×60×70 points, so it is only qualitative near a nucleus, and means nothing inside the cores. These are its values along the same lines.

| Share | Al–Br | Er–Br | Pb–Br | Li–Br | Li–Er |
| --- | --- | --- | --- | --- | --- |
| 0.25 | 0.54 | 0.28 | 0.23 | 0.08 | 0.01 |
| 0.30 | 0.73 | 0.32 | 0.37 | 0.02 | 0.04 |
| 0.35 | 0.82 | 0.29 | 0.39 | 0.08 | 0.07 |
| 0.40 | 0.86 | 0.24 | 0.27 | 0.41 | 0.08 |
| 0.45 | 0.87 | 0.28 | 0.21 | 0.74 | 0.09 |
| 0.50 | 0.88 | 0.45 | 0.30 | 0.83 | 0.08 |
| 0.55 | 0.87 | 0.68 | 0.52 | 0.86 | 0.06 |
| 0.60 | 0.87 | 0.81 | 0.73 | 0.88 | 0.05 |
| 0.65 | 0.85 | 0.86 | 0.83 | 0.88 | 0.06 |
| 0.70 | 0.82 | 0.86 | 0.86 | 0.88 | 0.16 |
| 0.75 | 0.76 | 0.83 | 0.85 | 0.84 | 0.30 |

| Pair | Mean ELF where the density is least |
| --- | --- |
| Al–Br | 0.83 |
| Er–Br | 0.28 |
| Pb–Br | 0.17 |
| Li–Br | 0.02 |
| Li–Er | 0.02 |

Only the outer shell of Al counts in this ELF, which raises it beside that element even where a bond is ionic. A high value there doesn't show covalent bonding.

Its maxima above 0.6 that lie over 0.45 Å from every nucleus mark bonding pairs, lone pairs, or the closed outer shell of an anion or a cation. One this close to a heavy atom can lie inside its core. In a void with almost no density the function is unreliable. Those over 0.5 Å beyond the nearest atom's covalent radius aren't listed. This is the highest beside each site.

| Nearest site | ELF | Fractional position | Distance (Å) | Next nearest | Its distance (Å) |
| --- | --- | --- | --- | --- | --- |
| Br4 | 0.91 | 0.354 0.833 0.771 | 0.79 | Al1 | 2.75 |
| Br10 | 0.91 | 0.604 0.117 0.271 | 0.85 | Al2 | 2.78 |
| Br9 | 0.91 | 0.792 0.500 0.586 | 0.84 | Al2 | 2.62 |
| Br3 | 0.91 | 0.229 0.533 0.586 | 0.82 | Al1 | 2.73 |
| Br5 | 0.91 | 0.833 0.767 0.400 | 0.82 | Al1 | 2.83 |
| Br11 | 0.91 | 0.583 0.083 0.586 | 0.83 | Al2 | 2.76 |
| Br15 | 0.91 | 0.167 0.267 0.629 | 0.81 | Al2 | 2.76 |
| Br17 | 0.91 | 0.438 0.933 0.414 | 0.83 | Al1 | 2.79 |
| Br12 | 0.91 | 0.250 0.850 0.043 | 0.87 | Br2 | 3.24 |
| Br8 | 0.91 | 0.958 0.583 0.229 | 0.82 | Br5 | 3.26 |
| Br1 | 0.91 | 0.458 0.617 0.157 | 0.80 | Li1 | 3.03 |
| Br2 | 0.91 | 0.604 0.817 0.100 | 0.85 | Br1 | 3.23 |
| Br14 | 0.90 | 0.125 0.517 0.814 | 0.79 | Er1 | 3.25 |
| Br18 | 0.90 | 0.396 0.133 0.014 | 0.84 | Li2 | 2.95 |
| Br13 | 0.90 | 0.667 0.783 0.643 | 0.83 | Er2 | 3.34 |
| Br16 | 0.90 | 0.521 0.450 0.771 | 0.79 | Li2 | 3.04 |
| Br6 | 0.90 | 0.750 0.200 0.971 | 0.87 | Li2 | 2.30 |
| Br7 | 0.90 | 0.333 0.217 0.314 | 0.79 | Li1 | 2.71 |
| Al1 | 0.87 | 0.250 0.833 0.614 | 1.14 | Br4 | 1.19 |
| Al2 | 0.87 | 0.729 0.200 0.557 | 1.10 | Br11 | 1.21 |

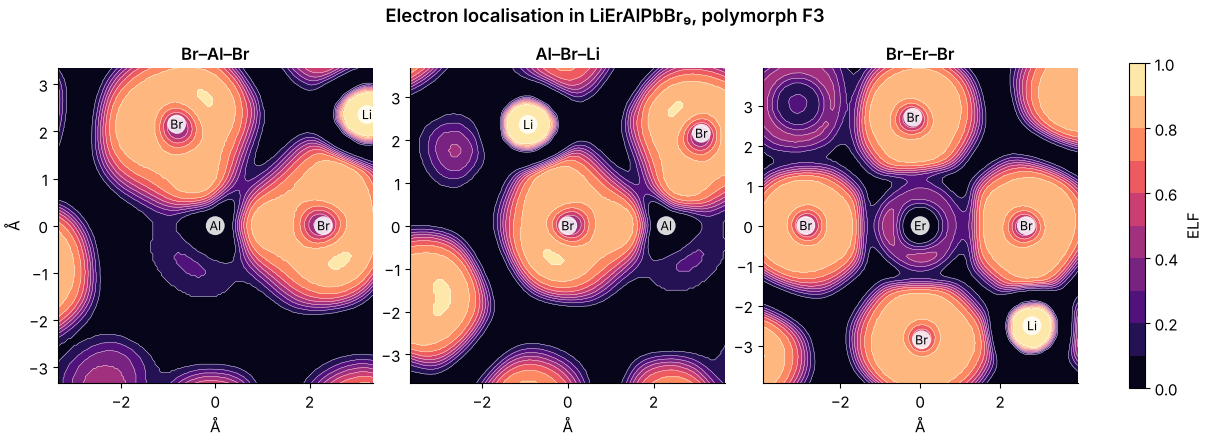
The electron localisation function of the valence electrons in planes through Br–Al–Br, Al–Br–Li and Br–Er–Br. Atoms within 0.35 Å of a plane are labelled, and values inside their cores mean nothing. Any specks or ragged edges where the density is low are numerical noise.

VASP averages an electron's electrostatic energy in the smooth density over a small sphere round each nucleus. Between atoms of one element, a lower energy tends to bind the core electrons more tightly. It isn't a core level, which also feels exchange and correlation, and the true shape of the atom's own shells inside its sphere. So calculated core levels can split by more or less. These are VASP's values in eV, with the atoms in order of atomic number.

```
 average (electrostatic) potential at core
       1 -44.9223       2 -45.1869       3 -83.1821       4 -83.1725       5 -69.1188
       6 -69.0582       7 -69.3266       8 -69.5778       9 -69.5995      10 -69.6191
      11 -69.1684      12 -69.4952      13 -69.3707      14 -69.6330      15 -69.4102
      16 -69.4136      17 -69.1606      18 -69.1796      19 -69.5184      20 -68.5945
      21 -69.4268      22 -69.1843      23 -41.9376      24 -41.8017      25 -61.0753
      26 -61.0295
```

| Site | Energy at the core (eV) | Below the element's mean (eV) | Madelung potential of the Bader charges (V) | Of the nominal charges (V) |
| --- | --- | --- | --- | --- |
| Li1 | -44.922 | -0.13 | -7.54 | -9.21 |
| Li2 | -45.187 | +0.13 | -7.35 | -8.79 |
| Er1 | -41.938 | +0.07 | -12.27 | -18.60 |
| Er2 | -41.802 | -0.07 | -13.05 | -19.94 |
| Al1 | -83.182 | 0.00 | -17.16 | -22.68 |
| Al2 | -83.172 | 0.00 | -16.81 | -22.14 |
| Pb1 | -61.075 | +0.02 | -8.29 | -12.96 |
| Pb2 | -61.029 | -0.02 | -8.17 | -12.73 |
| Br1 | -69.119 | -0.21 | +7.08 | +9.10 |
| Br2 | -69.058 | -0.27 | +4.25 | +7.28 |
| Br3 | -69.327 | 0.00 | +7.73 | +9.19 |
| Br4 | -69.578 | +0.25 | +6.62 | +8.99 |
| Br5 | -69.600 | +0.27 | +7.51 | +10.14 |
| Br6 | -69.619 | +0.29 | +6.93 | +10.55 |
| Br7 | -69.168 | -0.16 | +7.02 | +10.03 |
| Br8 | -69.495 | +0.17 | +8.19 | +11.64 |
| Br9 | -69.371 | +0.05 | +8.02 | +9.51 |
| Br10 | -69.633 | +0.31 | +7.82 | +10.34 |
| Br11 | -69.410 | +0.08 | +7.10 | +9.46 |
| Br12 | -69.414 | +0.09 | +5.48 | +9.21 |
| Br13 | -69.161 | -0.16 | +5.07 | +8.24 |
| Br14 | -69.180 | -0.15 | +6.68 | +10.35 |
| Br15 | -69.518 | +0.19 | +7.51 | +10.15 |
| Br16 | -68.594 | -0.73 | +5.57 | +7.63 |
| Br17 | -69.427 | +0.10 | +7.12 | +9.38 |
| Br18 | -69.184 | -0.14 | +5.74 | +8.46 |

The Madelung potentials are Ewald sums over point charges at the other nuclei. A higher one binds electrons more tightly, but it leaves out the atom's own charge and the shapes of its neighbours, so it need not follow small shifts. Their energy, E = ½ Σ qV, is -4.78 eV per atom with the Bader charges and -9.41 with the nominal ones.

## Inelastic neutron scattering of polymorph F3

The phonons here are calculated in the learned interatomic potential that was used for the structure search.

A neutron that creates a phonon loses that phonon's energy, so the scattering at each momentum transfer Q maps the spectrum. For one mode of angular frequency ω and eigenvector e, the strength is |Σ b·exp(−Q·U·Q/2)·(Q·e)/√m|²·(n + 1)·ħ/(2ω). Σ runs over the primitive cell's N atoms, b is the natural element's coherent scattering length in pymatgen's table, U the atom's mean square displacement, m its mass and n the mode's occupation. The dynamical matrix is taken at Q with the atoms' positions in its phases, so e already holds the phase factor through which the atoms interfere. S(Q, E) is the sum of the strengths in an energy bin, averaged over the directions of Q, and divided by N and by the bin's width. Modes under 0.1 THz are left out.

Polymorph F3's values are those of ordering F3-1 (P1, 26 atoms) alone. It stands for 100% of the weight at 300 K, which is its own and that of any other orderings that weren't calculated and are assigned to it. It is periodic, so disorder among the sites isn't included.

### Polymorph F3

The phonons are the learned potential's, from a supercell of 182 atoms. In each of 40 shells of Q, 0.25 1/Å thick, 100 vectors were drawn at random. The table gives S(Q, E) in thousandths of fm² per meV and atom, averaged over ranges of Q in 1/Å. Empty rows are skipped. Below the optical modes the scattering comes from few of the vectors, and is the least sure. Warming fills the low modes, but its thermal factor also weakens every one-phonon line, so the warm spectrum can lie under the cold one at high energies.

| Energy (meV) | 20 K, Q 0 to 2 | 20 K, Q 2 to 4 | 20 K, Q 4 to 6 | 20 K, Q 6 to 8 | 20 K, Q 8 to 10 | 300 K, Q 2 to 10 |
| --- | --- | --- | --- | --- | --- | --- |
| 0.0 to 1.4 | 7.4 | 92.7 | 249.7 | 361.0 | 653.7 | 919.8 |
| 1.4 to 2.8 | 16.7 | 157.4 | 374.3 | 673.7 | 981.4 | 1080.1 |
| 2.8 to 4.2 | 17.5 | 152.2 | 388.5 | 665.3 | 956.6 | 762.4 |
| 4.2 to 5.6 | 15.1 | 120.2 | 295.1 | 541.3 | 758.5 | 475.2 |
| 5.6 to 7.0 | 14.4 | 106.5 | 265.9 | 447.7 | 652.5 | 354.6 |
| 7.0 to 8.4 | 12.9 | 96.6 | 236.3 | 406.8 | 587.3 | 272.5 |
| 8.4 to 9.8 | 5.2 | 37.4 | 97.2 | 163.3 | 235.9 | 99.6 |
| 9.8 to 11.2 | 4.9 | 34.5 | 88.2 | 157.7 | 241.2 | 88.0 |
| 11.2 to 12.6 | 4.7 | 34.4 | 85.9 | 153.8 | 218.8 | 77.4 |
| 12.6 to 14.0 | 4.9 | 38.0 | 92.3 | 159.4 | 239.8 | 74.3 |
| 14.0 to 15.5 | 2.2 | 16.4 | 40.2 | 74.3 | 105.4 | 28.8 |
| 15.5 to 16.9 | 4.6 | 29.1 | 73.9 | 136.1 | 194.4 | 57.5 |
| 16.9 to 18.3 | 2.1 | 14.1 | 37.9 | 67.0 | 92.0 | 30.0 |
| 18.3 to 19.7 | 1.1 | 6.3 | 16.7 | 28.8 | 42.4 | 12.5 |
| 19.7 to 21.1 | 2.4 | 11.2 | 29.1 | 53.8 | 81.0 | 21.9 |
| 21.1 to 22.5 | 1.3 | 6.7 | 16.9 | 30.0 | 45.9 | 12.1 |
| 22.5 to 23.9 | 1.0 | 4.8 | 12.7 | 22.4 | 34.6 | 8.9 |
| 23.9 to 25.3 | 0.9 | 3.9 | 10.8 | 19.1 | 27.1 | 6.3 |
| 25.3 to 26.7 | 1.6 | 9.5 | 24.3 | 42.5 | 60.6 | 11.3 |
| 28.1 to 29.5 | 0.8 | 5.2 | 11.0 | 17.3 | 21.0 | 4.8 |
| 29.5 to 30.9 | 0.1 | 0.5 | 1.4 | 2.0 | 2.7 | 0.6 |
| 35.1 to 36.5 | 0.0 | 0.0 | 0.1 | 0.1 | 0.1 | 0.0 |
| 36.5 to 37.9 | 0.3 | 2.3 | 4.8 | 7.1 | 8.6 | 1.6 |
| 40.7 to 42.1 | 0.5 | 4.3 | 9.5 | 14.2 | 17.3 | 3.6 |
| 46.4 to 47.8 | 0.3 | 1.4 | 4.3 | 8.2 | 10.1 | 1.7 |
| 47.8 to 49.2 | 0.3 | 1.4 | 4.0 | 8.1 | 11.0 | 1.7 |
| 49.2 to 50.6 | 0.5 | 2.2 | 6.1 | 10.3 | 13.3 | 2.3 |
| 50.6 to 52.0 | 0.2 | 0.7 | 2.1 | 4.1 | 4.7 | 0.8 |
| 52.0 to 53.4 | 0.3 | 1.0 | 2.9 | 4.5 | 6.4 | 1.1 |
| 53.4 to 54.8 | 0.4 | 1.5 | 5.2 | 8.2 | 11.8 | 1.9 |

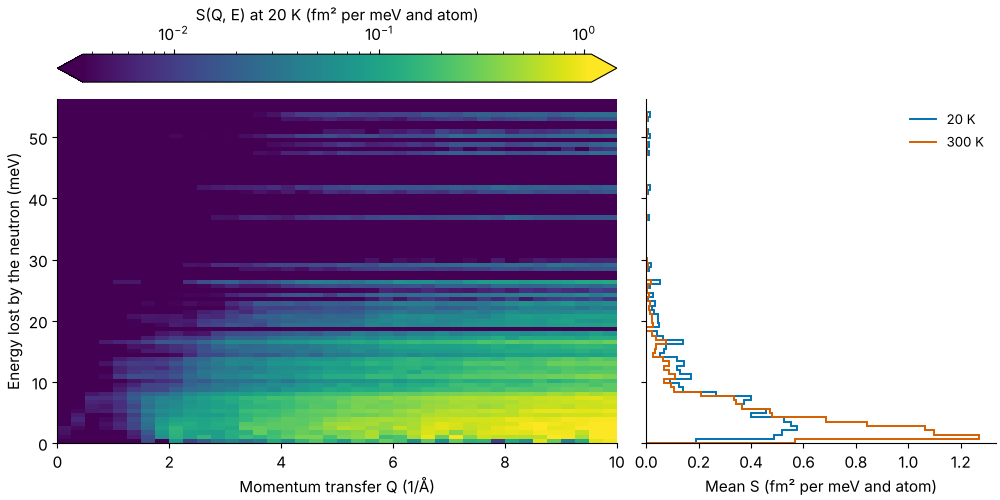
The coherent one-phonon scattering by a powder of F3 at 20 K (left, on a logarithmic scale), and its mean over Q from 2 to 10 1/Å at two temperatures (right). The speckle comes from sampling 100 vectors in each shell of Q.

These are the peaks of the mean spectrum at 20 K. A peak is a bin, 0.70 meV wide, that stands over three combined standard errors above the dip between it and any higher one. The search starts after the first bin that lies wholly above 0.1 THz, and at most the ten highest are listed. The spectrum is highest at 2.5 meV, with S = 0.5767 ±0.0097, but that bin doesn't pass this test, so the table omits it.

| Energy (meV) | THz | S (fm² per meV and atom) | Standard error of S over ten batches of directions |
| --- | --- | --- | --- |
| 5.3 | 1.27 | 0.4584 | ±0.0061 |
| 7.4 | 1.78 | 0.3991 | ±0.0032 |
| 10.9 | 2.63 | 0.1699 | ±0.0033 |
| 13.0 | 3.14 | 0.1460 | ±0.0017 |
| 16.5 | 3.99 | 0.1403 | ±0.0016 |
| 19.3 | 4.67 | 0.0471 | ±0.0009 |
| 22.8 | 5.52 | 0.0320 | ±0.0008 |
| 24.2 | 5.86 | 0.0258 | ±0.0007 |
| 26.3 | 6.37 | 0.0536 | ±0.0007 |
| 29.2 | 7.05 | 0.0182 | ±0.0005 |

### Limits

As a test, six supercells were drawn from the harmonic phonons' own distribution of displacements, with zero-point motion. This is the rms force that the harmonic constants miss in them, as a share of the whole, at the first of 100, 300 and 600 K where it passes 40%. A large share need not shift an element's mean frequency much.

| T (K) | All atoms of F3 | Li | Al | Br | Er | Pb |
| --- | --- | --- | --- | --- | --- | --- |
| 300 | 34% | 56% | 28% | 36% | 24% | 34% |
| 600 | 45% | 67% | 37% | 45% | 34% | 55% |

The bars cover the sampling alone. Incoherent scattering, absorption, scattering by several phonons and the modes' widths are left out, as is which Q and E an instrument can reach. With the force constants interpolated between the supercell's own wave vectors, F3 has imaginary modes down to 0.26i THz, which are left out of any sum that meets them. At q = (−1/8, −1/4, 0) in the conventional cell's reciprocal axes, interpolation gives 0.26i THz, and a supercell that holds that wave vector gives 0.31 THz. So that mode is an artefact of the interpolation. In F3 45% of the rms force at 600 K isn't harmonic, so its values at that temperature and above are rough. For Li in F3 56% of the rms force isn't harmonic at 300 K, so that element's motion is rough from there. No separate long-range electric term is added to the phonons, so the splitting of longitudinal from transverse optical modes is missing at Γ and rough near it.

## Local structure and the atoms' vibrations of polymorph F3

The phonons here are calculated in the learned interatomic potential that was used for the structure search.

Total scattering and X-ray absorption fine structure see distances between atoms, blurred by vibration. Neighbours tend to move together, so the blur is less than their separate motions would give. For two atoms joined by the unit vector d, the mean square relative displacement is σ² = d·U₁·d + d·U₂·d − 2⟨(d·u₁)(d·u₂)⟩, where U is an atom's own mean square displacement and the last term is summed over all the phonons with their phases.

Polymorph F3's values are those of ordering F3-1 (P1, 26 atoms) alone. It stands for 100% of the weight at 300 K, which is its own and that of any other orderings that weren't calculated and are assigned to it. It is periodic, so disorder among the sites isn't included.

### Polymorph F3

The phonons are the learned potential's, from a supercell of 182 atoms and a mesh of 10×8×8 wave vectors. Distances are those of its static structure, with no thermal expansion.

#### Near contacts

Each row is a set of contacts that symmetry makes equal, in the first shell of its two elements. Two elements are listed if their shortest distance is within 1.25 times the larger of their nearest-neighbour distances. A shell ends at the widest gap in their distances that begins within 1.35 times the shortest. σ² is in Å². The last column is the share of the two atoms' separate motion at 300 K that their moving together removes.

| Pair | Length (Å) | In the primitive cell | σ² at 20 K | σ² at 100 K | σ² at 200 K | σ² at 300 K | σ² at 450 K | σ² at 600 K | Correlation |
| --- | --- | --- | --- | --- | --- | --- | --- | --- | --- |
| Li–Br | 2.486 | 1 | 0.0093 | 0.0098 | 0.0125 | 0.0164 | 0.0229 | 0.0298 | 84% |
| Li–Br | 2.497 | 1 | 0.0082 | 0.0089 | 0.0112 | 0.0145 | 0.0201 | 0.0260 | 80% |
| Li–Br | 2.512 | 1 | 0.0089 | 0.0098 | 0.0128 | 0.0168 | 0.0236 | 0.0307 | 79% |
| Li–Br | 2.518 | 1 | 0.0087 | 0.0095 | 0.0123 | 0.0162 | 0.0226 | 0.0293 | 81% |
| Li–Br | 2.589 | 1 | 0.0113 | 0.0130 | 0.0185 | 0.0253 | 0.0363 | 0.0476 | 65% |
| Li–Br | 2.659 | 1 | 0.0138 | 0.0167 | 0.0253 | 0.0354 | 0.0514 | 0.0677 | 67% |
| Li–Br | 2.685 | 1 | 0.0136 | 0.0171 | 0.0263 | 0.0369 | 0.0536 | 0.0707 | 50% |
| Li–Br | 2.799 | 1 | 0.0154 | 0.0232 | 0.0383 | 0.0549 | 0.0807 | 0.1068 | 37% |
| Li–Br | 2.912 | 1 | 0.0185 | 0.0327 | 0.0571 | 0.0831 | 0.1229 | 0.1631 | 13% |
| Al–Br | 2.287 | 1 | 0.0021 | 0.0022 | 0.0025 | 0.0030 | 0.0040 | 0.0051 | 95% |
| Al–Br | 2.290 | 1 | 0.0022 | 0.0022 | 0.0026 | 0.0032 | 0.0043 | 0.0055 | 96% |
| Al–Br | 2.291 | 1 | 0.0021 | 0.0022 | 0.0025 | 0.0031 | 0.0041 | 0.0052 | 95% |
| Al–Br | 2.295 | 1 | 0.0022 | 0.0023 | 0.0027 | 0.0033 | 0.0044 | 0.0057 | 96% |
| Al–Br | 2.300 | 1 | 0.0022 | 0.0023 | 0.0027 | 0.0033 | 0.0045 | 0.0057 | 95% |
| Al–Br | 2.319 | 1 | 0.0023 | 0.0024 | 0.0029 | 0.0036 | 0.0049 | 0.0063 | 95% |
| Al–Br | 2.321 | 1 | 0.0023 | 0.0024 | 0.0029 | 0.0036 | 0.0049 | 0.0063 | 93% |
| Al–Br | 2.327 | 1 | 0.0023 | 0.0025 | 0.0030 | 0.0037 | 0.0051 | 0.0065 | 93% |
| Er–Br | 2.661 | 1 | 0.0016 | 0.0019 | 0.0028 | 0.0039 | 0.0057 | 0.0075 | 92% |
| Er–Br | 2.719 | 1 | 0.0018 | 0.0022 | 0.0035 | 0.0049 | 0.0071 | 0.0094 | 90% |
| Er–Br | 2.724 | 1 | 0.0019 | 0.0023 | 0.0036 | 0.0051 | 0.0075 | 0.0099 | 90% |
| Er–Br | 2.728 | 1 | 0.0019 | 0.0023 | 0.0037 | 0.0052 | 0.0076 | 0.0101 | 90% |
| Er–Br | 2.745 | 1 | 0.0019 | 0.0024 | 0.0039 | 0.0055 | 0.0080 | 0.0106 | 90% |
| Er–Br | 2.750 | 1 | 0.0019 | 0.0024 | 0.0038 | 0.0054 | 0.0079 | 0.0104 | 90% |
| Er–Br | 2.762 | 1 | 0.0020 | 0.0026 | 0.0042 | 0.0060 | 0.0087 | 0.0116 | 89% |
| Er–Br | 2.785 | 1 | 0.0020 | 0.0027 | 0.0043 | 0.0061 | 0.0090 | 0.0119 | 89% |
| Er–Br | 2.806 | 1 | 0.0021 | 0.0028 | 0.0046 | 0.0065 | 0.0096 | 0.0127 | 86% |
| Er–Br | 2.819 | 1 | 0.0022 | 0.0030 | 0.0049 | 0.0071 | 0.0105 | 0.0139 | 85% |
| Er–Br | 2.843 | 1 | 0.0023 | 0.0032 | 0.0053 | 0.0077 | 0.0113 | 0.0150 | 86% |
| Er–Br | 2.853 | 1 | 0.0023 | 0.0033 | 0.0056 | 0.0081 | 0.0119 | 0.0158 | 84% |
| Pb–Br | 2.881 | 1 | 0.0025 | 0.0038 | 0.0066 | 0.0097 | 0.0143 | 0.0190 | 85% |
| Pb–Br | 2.892 | 1 | 0.0025 | 0.0040 | 0.0069 | 0.0101 | 0.0150 | 0.0199 | 83% |
| Pb–Br | 3.013 | 1 | 0.0029 | 0.0053 | 0.0096 | 0.0141 | 0.0210 | 0.0279 | 79% |
| Pb–Br | 3.020 | 1 | 0.0032 | 0.0059 | 0.0109 | 0.0161 | 0.0239 | 0.0318 | 79% |
| Pb–Br | 3.071 | 1 | 0.0037 | 0.0077 | 0.0144 | 0.0214 | 0.0319 | 0.0424 | 67% |
| Pb–Br | 3.082 | 1 | 0.0033 | 0.0066 | 0.0122 | 0.0180 | 0.0268 | 0.0356 | 75% |
| Pb–Br | 3.114 | 1 | 0.0035 | 0.0071 | 0.0131 | 0.0194 | 0.0288 | 0.0384 | 73% |
| Pb–Br | 3.129 | 1 | 0.0039 | 0.0086 | 0.0162 | 0.0241 | 0.0359 | 0.0478 | 62% |
| Pb–Br | 3.159 | 1 | 0.0038 | 0.0082 | 0.0153 | 0.0227 | 0.0338 | 0.0450 | 66% |
| Pb–Br | 3.177 | 1 | 0.0036 | 0.0075 | 0.0141 | 0.0208 | 0.0310 | 0.0413 | 64% |
| Pb–Br | 3.184 | 1 | 0.0039 | 0.0086 | 0.0162 | 0.0240 | 0.0359 | 0.0477 | 62% |
| Pb–Br | 3.193 | 1 | 0.0042 | 0.0095 | 0.0181 | 0.0268 | 0.0401 | 0.0533 | 65% |
| Pb–Br | 3.193 | 1 | 0.0038 | 0.0083 | 0.0155 | 0.0230 | 0.0344 | 0.0457 | 65% |
| Pb–Br | 3.287 | 1 | 0.0046 | 0.0112 | 0.0214 | 0.0317 | 0.0474 | 0.0631 | 60% |

Where a shell is narrow, a measurement sees its thermal σ² and the static variance of its lengths added together. By kind, and split at any gap of over 0.2 Å, these are:

| Pair | Contacts in the primitive cell | Mean length (Å) | Static variance (Å²) | Thermal σ² at 20 K (Å²) | At 300 K | Range of lengths (Å) | Range of σ² at 300 K |
| --- | --- | --- | --- | --- | --- | --- | --- |
| Li–Br | 9 | 2.629 | 0.0198 | 0.0120 | 0.0333 | 2.486 to 2.912 | 0.0145 to 0.0831 |
| Al–Br | 8 | 2.304 | 0.0002 | 0.0022 | 0.0034 | 2.287 to 2.327 | 0.0030 to 0.0037 |
| Er–Br | 12 | 2.766 | 0.0030 | 0.0020 | 0.0060 | 2.661 to 2.853 | 0.0039 to 0.0081 |
| Pb–Br | 14 | 3.100 | 0.0126 | 0.0035 | 0.0201 | 2.881 to 3.287 | 0.0097 to 0.0317 |

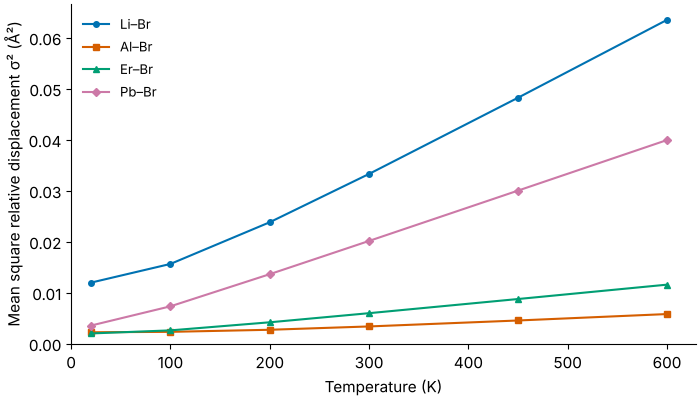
The mean σ² of each kind of near contact in F3. A stiff bond has a small value that rises slowly.

#### Pair distribution

Every pair within 13.5 Å adds a Gaussian of variance σ² at its distance. With ρᵢⱼ(r) the pairs of two elements per Å and per atom, each counted from both of its atoms, ρ the atoms per Å³ and w an element's weight, G(r) = Σ wᵢ·wⱼ·ρᵢⱼ(r)/(⟨w⟩²·r) − 4πr·ρ. Here ρ = 1/31.475. For X-rays w is taken as the atomic number, and for neutrons it is the natural element's scattering length in pymatgen's table. That length is negative for Li, whose pairs with the other elements give negative peaks. At 300 K, in 1/Å²:

| r (Å) | X-rays | neutrons |
| --- | --- | --- |
| 1.20 | −0.48 | −0.48 |
| 1.30 | −0.52 | −0.52 |
| 1.40 | −0.56 | −0.56 |
| 1.50 | −0.60 | −0.60 |
| 1.60 | −0.64 | −0.64 |
| 1.70 | −0.68 | −0.68 |
| 1.80 | −0.72 | −0.72 |
| 1.90 | −0.76 | −0.76 |
| 2.00 | −0.80 | −0.80 |
| 2.10 | −0.84 | −0.84 |
| 2.20 | −0.74 | −0.64 |
| 2.30 | −0.31 | 0.13 |
| 2.40 | −0.77 | −0.81 |
| 2.50 | −0.93 | −1.17 |
| 2.60 | −0.44 | −0.77 |
| 2.70 | 1.17 | 0.59 |
| 2.80 | 1.57 | 0.96 |
| 2.90 | 0.74 | 0.31 |
| 3.00 | 0.37 | 0.03 |
| 3.10 | 0.32 | −0.01 |
| 3.20 | 0.04 | −0.23 |
| 3.30 | −0.44 | −0.60 |
| 3.40 | −0.77 | −0.81 |
| 3.50 | −0.70 | −0.60 |
| 3.60 | −0.11 | 0.24 |
| 3.70 | 0.78 | 1.47 |
| 3.80 | 1.35 | 2.24 |
| 3.90 | 1.31 | 2.17 |
| 4.00 | 1.02 | 1.63 |
| 4.10 | 0.76 | 1.05 |
| 4.20 | 0.52 | 0.56 |
| 4.30 | 0.28 | 0.20 |
| 4.40 | 0.04 | −0.08 |
| 4.50 | −0.22 | −0.32 |
| 4.60 | −0.40 | −0.51 |
| 4.70 | −0.51 | −0.64 |
| 4.80 | −0.58 | −0.74 |
| 4.90 | −0.68 | −0.84 |
| 5.00 | −0.80 | −0.93 |
| 5.10 | −0.90 | −0.98 |
| 5.20 | −0.94 | −0.97 |
| 5.30 | −0.88 | −0.88 |
| 5.40 | −0.65 | −0.62 |
| 5.50 | −0.36 | −0.31 |
| 5.60 | −0.30 | −0.31 |
| 5.70 | −0.33 | −0.42 |
| 5.80 | −0.24 | −0.36 |
| 5.90 | −0.06 | −0.19 |
| 6.00 | 0.14 | 0.00 |
| 6.10 | 0.36 | 0.19 |
| 6.20 | 0.58 | 0.39 |
| 6.30 | 0.75 | 0.57 |
| 6.40 | 0.84 | 0.70 |
| 6.50 | 0.87 | 0.78 |
| 6.60 | 0.81 | 0.78 |
| 6.70 | 0.64 | 0.69 |
| 6.80 | 0.38 | 0.53 |
| 6.90 | 0.10 | 0.33 |
| 7.00 | −0.13 | 0.13 |
| 7.10 | −0.27 | −0.02 |
| 7.20 | −0.30 | −0.09 |
| 7.30 | −0.27 | −0.09 |
| 7.40 | −0.22 | −0.03 |
| 7.50 | −0.17 | 0.05 |
| 7.60 | −0.13 | 0.13 |
| 7.70 | −0.11 | 0.16 |
| 7.80 | −0.15 | 0.09 |
| 7.90 | −0.27 | −0.08 |
| 8.00 | −0.41 | −0.29 |

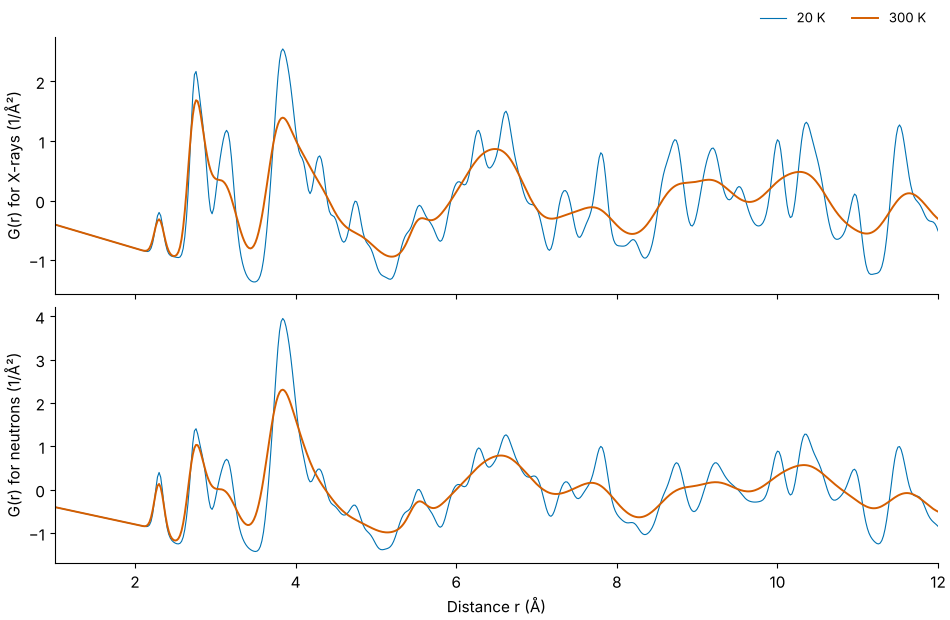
The reduced pair distribution function of F3 at 20 and 300 K, weighted for X-rays and for neutrons. The peaks' widths come from harmonic vibration alone, with no instrument's blur.

#### Kinetic energies and isotopes

An atom's kinetic energy K is half of its share of every mode's energy, and its mean force constant is its mass times its mean square angular frequency. K exceeds the classical 3kT/2 by an amount that, when hot, goes as the force constant over the mass, so among one element's sites the stiffest draws the heavy isotopes most. Modes too soft to count elsewhere are given their classical energy here. For a nominal isotope one unit heavier than the element's mean mass m, whether or not it has one, ln β = (K/kT − 3/2)/(m + 1), to first order in the mass. For the first site below at 300 K that is (45.174/25.852 − 1.5)/(6.94 + 1) = 31.16×10⁻³. Between two phases at equilibrium the difference of their 1000 ln β is the vibrational part of the fractionation, per thousand. In the heaviest elements the nucleus's size matters more.

| Element | Atoms | Nearest neighbour (Å) | K at 20 K (meV) | K at 300 K | K at 600 K | Force constant (N/m) | 1000 ln β at 300 K | At 600 K |
| --- | --- | --- | --- | --- | --- | --- | --- | --- |
| Li | 1 | 2.497 | 26.859 | 45.174 | 80.848 | 37 | 31.16 | 8.02 |
| Li | 1 | 2.486 | 21.243 | 42.849 | 79.631 | 23 | 19.83 | 5.05 |
| Al | 1 | 2.287 | 32.335 | 48.381 | 82.575 | 218 | 13.28 | 3.47 |
| Al | 1 | 2.291 | 32.442 | 48.436 | 82.605 | 219 | 13.35 | 3.49 |
| Br | 1 | 2.512 | 9.356 | 39.756 | 78.049 | 63 | 0.47 | 0.12 |
| Br | 1 | 2.762 | 9.463 | 39.691 | 78.015 | 58 | 0.44 | 0.11 |
| Br | 1 | 2.287 | 9.554 | 40.078 | 78.223 | 85 | 0.62 | 0.16 |
| Br | 1 | 2.321 | 9.760 | 39.989 | 78.173 | 79 | 0.58 | 0.15 |
| Br | 1 | 2.319 | 9.653 | 39.981 | 78.170 | 78 | 0.58 | 0.15 |
| Br | 1 | 2.819 | 9.329 | 39.602 | 77.970 | 53 | 0.39 | 0.10 |
| Br | 1 | 2.589 | 9.254 | 39.670 | 78.005 | 57 | 0.43 | 0.11 |
| Br | 1 | 2.799 | 10.092 | 39.791 | 78.065 | 65 | 0.48 | 0.12 |
| Br | 1 | 2.291 | 9.748 | 40.103 | 78.236 | 87 | 0.63 | 0.16 |
| Br | 1 | 2.327 | 9.531 | 39.942 | 78.149 | 76 | 0.56 | 0.14 |
| Br | 1 | 2.295 | 9.364 | 39.991 | 78.178 | 79 | 0.58 | 0.15 |
| Br | 1 | 2.853 | 9.550 | 39.629 | 77.984 | 54 | 0.41 | 0.10 |
| Br | 1 | 2.728 | 9.722 | 39.754 | 78.047 | 62 | 0.47 | 0.12 |
| Br | 1 | 2.750 | 10.166 | 39.855 | 78.098 | 69 | 0.51 | 0.13 |
| Br | 1 | 2.300 | 9.603 | 40.010 | 78.186 | 81 | 0.59 | 0.15 |
| Br | 1 | 2.486 | 9.002 | 39.772 | 78.058 | 64 | 0.48 | 0.12 |
| Br | 1 | 2.290 | 9.161 | 39.975 | 78.170 | 78 | 0.57 | 0.15 |
| Br | 1 | 2.685 | 9.025 | 39.631 | 77.985 | 55 | 0.41 | 0.10 |
| Er | 1 | 2.719 | 10.261 | 39.973 | 78.159 | 161 | 0.27 | 0.07 |
| Er | 1 | 2.661 | 10.123 | 39.936 | 78.140 | 155 | 0.27 | 0.07 |
| Pb | 1 | 2.892 | 5.692 | 39.110 | 77.723 | 55 | 0.06 | 0.02 |
| Pb | 1 | 2.881 | 5.769 | 39.120 | 77.728 | 57 | 0.06 | 0.02 |

### Limits

As a test, six supercells were drawn from the harmonic phonons' own distribution of displacements, with zero-point motion. This is the rms force that the harmonic constants miss in them, as a share of the whole, at the first of 100, 300 and 600 K where it passes 40%. A large share need not shift an element's mean frequency much.

| T (K) | All atoms of F3 | Li | Al | Br | Er | Pb |
| --- | --- | --- | --- | --- | --- | --- |
| 300 | 34% | 56% | 28% | 36% | 24% | 34% |
| 600 | 45% | 67% | 37% | 45% | 34% | 55% |

The motion is harmonic, so the peaks are symmetric. These values have no error bar of their own. With the force constants interpolated between the supercell's own wave vectors, F3 has imaginary modes down to 0.26i THz, which are left out of any sum that meets them. At q = (−1/8, −1/4, 0) in the conventional cell's reciprocal axes, interpolation gives 0.26i THz, and a supercell that holds that wave vector gives 0.31 THz. So that mode is an artefact of the interpolation. In F3 45% of the rms force at 600 K isn't harmonic, so its values at that temperature and above are rough. For Li in F3 56% of the rms force isn't harmonic at 300 K, so that element's motion is rough from there. No separate long-range electric term is added to the phonons, so the splitting of longitudinal from transverse optical modes is missing at Γ and rough near it.

## Optical properties of LiErAlPbBr9 in polymorph F3

Values are for ordering F3-1 (P1) alone. It stands for 100% of this polymorph's weight at 300 K, which includes any orderings that have no DFT of their own.

#### Set-up

The cell has 26 atoms, and these vectors in Å, which fix the axes x, y and z and all fractional coordinates: a₁ = (7.8552, -0.0027, -0.0050); a₂ = (-0.3331, 10.0075, -0.0009); a₃ = (-3.1965, -0.9960, 10.5021). The 4f electrons of Er are kept in the core, so their levels, moments and transitions are left out. The ground state is that of r²SCAN+rVV10 in VASP, at 600 eV on a 3×3×2 mesh, with 188 valence electrons.

```
       N       E                     dE             d eps       ncg     rms          rms(c)
DAV:   1    -0.475423358056E+03   -0.47542E+03   -0.44417E+00  3330   0.113E+01    0.290E+00
DAV:   2    -0.475403894570E+03    0.19463E-01   -0.29086E-01  3960   0.263E+00    0.194E+00
DAV:   3    -0.475399912787E+03    0.39818E-02   -0.11139E-01  3870   0.135E+00    0.806E-01
DAV:   4    -0.475399351117E+03    0.56167E-03   -0.16683E-02  3750   0.460E-01    0.265E-01
DAV:   5    -0.475399340808E+03    0.10309E-04   -0.25238E-03  4035   0.178E-01    0.603E-02
DAV:   6    -0.475399337648E+03    0.31601E-05   -0.41105E-04  3990   0.755E-02    0.345E-02
DAV:   7    -0.475399346948E+03   -0.93007E-05   -0.91230E-05  2955   0.327E-02    0.112E-02
DAV:   8    -0.475399353162E+03   -0.62139E-05   -0.62144E-06  1785   0.225E-02
   1 F= -.47539935E+03 E0= -.47539935E+03  d E =-.609715E-18
```

Its density was then held while many empty bands were found on other meshes. ε₂ is the sum of the squared dipoles of all the vertical transitions at each energy, integrated by tetrahedra, and ε₁ follows from it by the Kramers–Kronig relation. This treats electrons and holes as independent, so it has no excitons, no local fields and no transitions that need a phonon. These are the optical run's main settings.

```
ENCUT = 600
NBANDS = 329
ISMEAR = -5
SIGMA = 0.03
METAGGA = R2SCAN
LUSE_VDW = True
BPARAM = 11.95
CPARAM = 0.0093
ICHARG = 11
LOPTICS = True
OMEGAMAX = 120
NEDOS = 12001
CSHIFT = 1e-06
```

#### Convergence

On the 3×2×2 mesh VASP's real part begins with the static tensor:

```
  frequency dependent      REAL DIELECTRIC FUNCTION (independent particle, no local field effects) density-density
     E(ev)        X           Y           Z          XY          YZ          ZX
    0.000000    3.802741    3.831028    3.805638    0.020987   -0.007825    0.005898
```

On the 4×3×3 mesh VASP's real part begins with the static tensor:

```
  frequency dependent      REAL DIELECTRIC FUNCTION (independent particle, no local field effects) density-density
     E(ev)        X           Y           Z          XY          YZ          ZX
    0.000000    3.810147    3.837508    3.810983    0.021995   -0.006253    0.008625
```

| Mesh | Distinct points | Bands | Complete to (eV) | Least direct gap (eV) | ε₁(0) along x | Along y | Along z | Mean |
| --- | --- | --- | --- | --- | --- | --- | --- | --- |
| 3×2×2 | 8 | 330 | 24.9 | 3.949 | 3.803 | 3.831 | 3.806 | 3.813 |
| 4×3×3 | 19 | 360 | 26.77 | 3.966 | 3.810 | 3.837 | 3.811 | 3.820 |

A run is complete up to its top band's lowest level, measured from the valence top. VASP rounds the number of bands up to suit its processors, so two meshes can have unlike numbers. The finer mesh is the one used from here on. As a check, the static limit was also summed directly from the dipoles at the mesh's points, as ε = 1 + (8π e²/V) Σ w r²/ΔE, where r² is the squared dipole as a mean over x, y and z, with e² = 14.400 eV Å, V = 825.40 Å³ and w each point's weight with its spins. That gives 3.818, against 3.820 from VASP. Up to 22 eV, where both runs are complete, this sum is 3.759 on the coarser mesh and 3.758 on the finer. The table shows how this sum and the oscillator strengths build up with the transitions' energy.

| Up to (eV) | ε₁(0) so far | Electrons' worth of strength |
| --- | --- | --- |
| 4 | 1.000 | 0.00 |
| 5 | 1.243 | 3.27 |
| 6 | 1.821 | 13.62 |
| 7 | 2.075 | 19.92 |
| 8 | 2.388 | 30.61 |
| 9 | 2.713 | 44.67 |
| 10 | 2.970 | 58.53 |
| 11 | 3.183 | 72.54 |
| 12 | 3.354 | 86.09 |
| 14 | 3.548 | 105.29 |
| 16 | 3.639 | 117.46 |
| 18 | 3.693 | 126.75 |
| 20 | 3.730 | 134.65 |
| 22 | 3.758 | 142.04 |
| 24 | 3.771 | 146.04 |
| 26 | 3.779 | 149.05 |
| 28 | 3.784 | 151.26 |
| 30 | 3.797 | 157.75 |
| all | 3.818 | 174.85 |

A complete set of bands would give about the cell's 188 electrons, so 13 are missing, all in transitions above 26.77 eV. One electron's strength at the energy ΔE adds (4π e² ħ²/mV)/ΔE² = 1.67 eV²/ΔE² to the static permittivity. So the permittivity here is too low, by at most 13 × 1.67/26.77² = 0.03, and by less as far as those transitions lie higher.

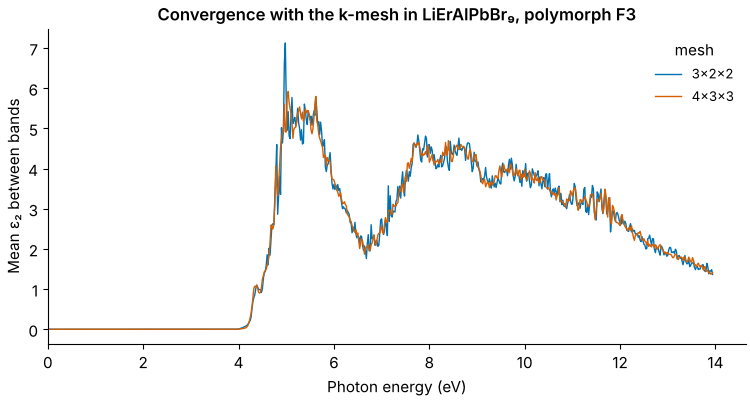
The mean ε₂ of transitions between bands on each k-mesh, as calculated, with no shift and no further smoothing.

#### The gap

The band edges were sought on the finer mesh and in a further run at the held density, at Γ and at the band edges' own points. These are VASP's levels in eV round the gap, where the edges and the least direct gap lie.

```
 k-point     2 :       0.0000   -0.5000    0.0000
  band No.  band energies     occupation
     93      -0.9104      2.00000
     94      -0.7180      2.00000
     95       3.2312      0.00000
     96       3.5872      0.00000
```

So r²SCAN+rVV10 has the valence top at (0, -0.5, 0) and the conduction bottom at (0, -0.5, 0), and its gap is 3.2312 − (-0.7180) = 3.949 eV. The least direct gap is 3.949 eV, at (0, -0.5, 0).

A semilocal functional tends to make gaps too narrow, so the levels were calculated again in the hybrid HSE06. A gap needs fewer k-points than a spectrum does. It was run at 500 eV on a 2×2×2 mesh, with the band edges' own points added at no weight where the mesh lacks them. r²SCAN was run first with the same settings and no rVV10, to give the starting orbitals and a gap to compare with.

```
 k-point     3 :       0.0000    0.5000    0.0000
  band No.  band energies     occupation
     93      -0.9044      2.00000
     94      -0.7101      2.00000
     95       3.2696      0.00000
     96       3.6181      0.00000
```

Its gap is 3.2696 − (-0.7101) = 3.980 eV, and its least direct gap among these few points 3.980 eV. The hybrid then took these settings and cycles.

```
ENCUT = 500
NBANDS = 120
GGA = PE
LHFCALC = True
HFSCREEN = 0.20787
PRECFOCK = Fast
```

```
       N       E                     dE             d eps       ncg     rms          rms(c)
DAV:   1    -0.114935638506E+03   -0.11494E+03   -0.73275E+00  3090   0.215E+01    0.823E+00
DAV:   2    -0.114900360124E+03    0.35278E-01   -0.27698E-01  3300   0.323E+00    0.746E+00
DAV:   3    -0.114849195452E+03    0.51165E-01   -0.66110E-02  3030   0.202E+00    0.573E+00
DAV:   4    -0.114831848539E+03    0.17347E-01   -0.29002E-02  3255   0.133E+00    0.442E+00
DAV:   5    -0.114825951419E+03    0.58971E-02   -0.87734E-03  2145   0.766E-01    0.331E+00
DAV:   6    -0.114823899156E+03    0.20523E-02   -0.48120E-03  2610   0.507E-01    0.244E+00
DAV:   7    -0.114823189581E+03    0.70958E-03   -0.17861E-03  1980   0.307E-01    0.182E+00
DAV:   8    -0.114822895261E+03    0.29432E-03   -0.51825E-04  1560   0.195E-01    0.136E+00
DAV:   9    -0.114822774775E+03    0.12049E-03   -0.27015E-04  1560   0.161E-01
   1 F= -.11482277E+03 E0= -.11482277E+03  d E =-.372200-119
```

These are its levels at every point that was run.

```
 k-point     1 :       0.0000    0.0000    0.0000
  band No.  band energies     occupation
     93      -1.3763      2.00000
     94      -1.1822      2.00000
     95       3.4806      0.00000
     96       3.7731      0.00000
 k-point     2 :       0.5000    0.0000    0.0000
  band No.  band energies     occupation
     93      -1.3896      2.00000
     94      -1.2187      2.00000
     95       3.6977      0.00000
     96       3.8711      0.00000
 k-point     3 :       0.0000    0.5000    0.0000
  band No.  band energies     occupation
     93      -1.3640      2.00000
     94      -1.1700      2.00000
     95       3.4028      0.00000
     96       3.7816      0.00000
 k-point     4 :       0.5000    0.5000    0.0000
  band No.  band energies     occupation
     93      -1.3793      2.00000
     94      -1.2159      2.00000
     95       3.6458      0.00000
     96       3.9082      0.00000
 k-point     5 :       0.0000    0.0000    0.5000
  band No.  band energies     occupation
     93      -1.3072      2.00000
     94      -1.1962      2.00000
     95       3.6335      0.00000
     96       3.7185      0.00000
 k-point     6 :       0.5000    0.0000    0.5000
  band No.  band energies     occupation
     93      -1.3448      2.00000
     94      -1.2847      2.00000
     95       3.7140      0.00000
     96       3.9286      0.00000
 k-point     7 :       0.0000    0.5000    0.5000
  band No.  band energies     occupation
     93      -1.3151      2.00000
     94      -1.1842      2.00000
     95       3.6537      0.00000
     96       3.7370      0.00000
 k-point     8 :       0.5000    0.5000    0.5000
  band No.  band energies     occupation
     93      -1.2936      2.00000
     94      -1.2630      2.00000
     95       3.7683      0.00000
     96       3.9577      0.00000
```

The valence top lies at (0, 0.5, 0) and the conduction bottom at (0, 0.5, 0), so the gap is 3.4028 − (-1.1700) = 4.573 eV. Among these points the least direct gap is 4.573 eV, at (0, 0.5, 0). At the same settings the hybrid thus changes the gap by +0.593 eV. Those settings, with no rVV10, a lower cutoff and fewer points, take the gap from r²SCAN+rVV10's 3.949 to 3.980 eV, which no error bar here covers. Against the gap of the spectrum's own bands, HSE06's lies 4.5728 − 3.9492 = 0.6236 eV higher. Moving all their empty levels up by that puts their least direct gap at 3.949 + 0.624 = 4.57 eV.

For an error bar both were run again on a 2×1×1 mesh. First r²SCAN, then HSE06:

```
 k-point     3 :       0.0000   -0.5000    0.0000
  band No.  band energies     occupation
     93      -0.9017      2.00000
     94      -0.7071      2.00000
     95       3.2673      0.00000
     96       3.6146      0.00000
```

```
 k-point     3 :       0.0000   -0.5000    0.0000
  band No.  band energies     occupation
     93      -1.3610      2.00000
     94      -1.1651      2.00000
     95       3.4004      0.00000
     96       3.7785      0.00000
```

Here the gaps are 3.2673 − (-0.7071) = 3.974 eV and 3.4004 − (-1.1651) = 4.566 eV, so the hybrid's change is +0.591 eV. HSE06's gaps on the two meshes differ by |4.5728 − 4.5655| = 0.0073 eV.

Heavy atoms' orbitals make up part of the band edges, so r²SCAN was also run with spinors and spin–orbit coupling, self-consistently on a 2×2×1 mesh with the band edges' own points added. These are the edges without the coupling, and then with it, where each level holds one electron.

```
 k-point     3 :       0.0000    0.5000    0.0000
  band No.  band energies     occupation
     93      -0.9030      2.00000
     94      -0.7102      2.00000
     95       3.2682      0.00000
     96       3.6166      0.00000
```

```
 k-point     3 :       0.0000    0.5000    0.0000
  band No.  band energies     occupation
    185      -0.8433      1.00000
    186      -0.8433      1.00000
    187      -0.6658      1.00000
    188      -0.6657      1.00000
    189       2.6448      0.00000
    190       2.6448      0.00000
    191       2.9733      0.00000
    192       2.9733      0.00000
```

The gap goes from 3.2682 − (-0.7102) = 3.978 eV to 2.6448 − (-0.6657) = 3.311 eV, a change of -0.668 eV. Added to HSE06's gap, that gives 3.90 eV. The spectrum below leaves the coupling out.

#### Which transitions are allowed

A transition's oscillator strength along an axis is f = ΔE |r|² / (ħ²/2m), with r the dipole between its two states, read from VASP's file WAVEDER. It is added up over degenerate levels, for one spin. ħ²/2m is 3.810 eV Å². Here and below, physical constants are CODATA's. V1 is the highest filled band and C1 the lowest empty one. Here a transition counts as allowed if f reaches 0.05 along some axis, as forbidden if it stays under 0.001, and as weak in between. These are the lowest at the points of the further run, among those from at most the 11 highest filled bands to at most the 7 lowest empty ones, with r²SCAN+rVV10's own energies.

At (0, 0.333, 0):

| ΔE (eV) | From | To | r² along x, y, z (Å²) | f along x | f along y | f along z | Kind |
| --- | --- | --- | --- | --- | --- | --- | --- |
| 3.966 | V1 (Br p 97%) | C1 (Pb p 62% and Br p 16%) | 0.0081, 0.0044, 0.0028 | 0.0084 | 0.0046 | 0.0029 | weak |
| 4.160 | V2 (Br p 97%) | C1 (Pb p 62% and Br p 16%) | 0.0376, 0.0145, 0.0314 | 0.0411 | 0.0159 | 0.0343 | weak |
| 4.198 | V3 (Br p 94%) | C1 (Pb p 62% and Br p 16%) | 0.0354, 0.1009, 0.0666 | 0.0390 | 0.1112 | 0.0734 | allowed |
| 4.255 | V4 (Br p 87% and Pb s 10%) | C1 (Pb p 62% and Br p 16%) | 0.1099, 0.3174, 0.0223 | 0.1228 | 0.3545 | 0.0249 | allowed |
| 4.306 | V1 (Br p 97%) | C2 (Pb p 60% and Br p 19%) | 0.0010, 0.0020, 0.0078 | 0.0011 | 0.0023 | 0.0088 | weak |
| 4.316 | V5 (Br p 92%) | C1 (Pb p 62% and Br p 16%) | 0.0766, 0.0345, 0.0061 | 0.0867 | 0.0391 | 0.0069 | allowed |
| 4.361 | V6 (Br p 97%) | C1 (Pb p 62% and Br p 16%) | 0.1759, 0.0323, 0.0001 | 0.2014 | 0.0370 | 0.0001 | allowed |
| 4.415 | V7 (Br p 89%) | C1 (Pb p 62% and Br p 16%) | 0.0642, 0.0316, 0.0141 | 0.0744 | 0.0366 | 0.0164 | allowed |
| 4.477 | V1 (Br p 97%) | C3 (Pb p 45%, Er d 26% and Br p 18%) | 0.0313, 0.0049, 0.0262 | 0.0367 | 0.0058 | 0.0308 | weak |
| 4.487 | V8 (Br p 97%) | C1 (Pb p 62% and Br p 16%) | 0.0990, 0.0255, 0.0335 | 0.1167 | 0.0301 | 0.0394 | allowed |
| 4.501 | V2 (Br p 97%) | C2 (Pb p 60% and Br p 19%) | 0.0019, 0.0061, 0.0300 | 0.0023 | 0.0072 | 0.0355 | weak |
| 4.522 | V9 (Br p 94%) | C1 (Pb p 62% and Br p 16%) | 0.1201, 0.0133, 0.0418 | 0.1425 | 0.0158 | 0.0496 | allowed |

At (0, -0.5, 0):

| ΔE (eV) | From | To | r² along x, y, z (Å²) | f along x | f along y | f along z | Kind |
| --- | --- | --- | --- | --- | --- | --- | --- |
| 3.949 | V1 (Br p 97%) | C1 (Pb p 63%, Br p 16% and Br s 10%) | 0.0069, 0.0047, 0.0023 | 0.0072 | 0.0049 | 0.0024 | weak |
| 4.142 | V2 (Br p 98%) | C1 (Pb p 63%, Br p 16% and Br s 10%) | 0.0398, 0.0015, 0.0497 | 0.0433 | 0.0016 | 0.0540 | allowed |
| 4.192 | V3 (Br p 96%) | C1 (Pb p 63%, Br p 16% and Br s 10%) | 0.1091, 0.0229, 0.0358 | 0.1201 | 0.0252 | 0.0394 | allowed |
| 4.242 | V4 (Br p 84% and Pb s 13%) | C1 (Pb p 63%, Br p 16% and Br s 10%) | 0.0245, 0.6052, 0.0529 | 0.0273 | 0.6739 | 0.0589 | allowed |
| 4.305 | V1 (Br p 97%) | C2 (Pb p 60% and Br p 20%) | 0.0001, 0.0020, 0.0087 | 0.0001 | 0.0022 | 0.0099 | weak |
| 4.323 | V5 (Br p 95%) | C1 (Pb p 63%, Br p 16% and Br s 10%) | 0.1036, 0.0204, 0.0001 | 0.1176 | 0.0232 | 0.0001 | allowed |
| 4.349 | V6 (Br p 91%) | C1 (Pb p 63%, Br p 16% and Br s 10%) | 0.3114, 0.0328, 0.0019 | 0.3554 | 0.0374 | 0.0022 | allowed |
| 4.383 | V7 (Br p 88%) | C1 (Pb p 63%, Br p 16% and Br s 10%) | 0.0488, 0.0025, 0.0000 | 0.0561 | 0.0028 | 0.0000 | allowed |
| 4.479 | V1 (Br p 97%) | C3 (Pb p 44%, Er d 27% and Br p 19%) | 0.0510, 0.0010, 0.0263 | 0.0599 | 0.0012 | 0.0309 | allowed |
| 4.479 | V8 (Br p 97%) | C1 (Pb p 63%, Br p 16% and Br s 10%) | 0.0158, 0.0165, 0.0241 | 0.0185 | 0.0194 | 0.0284 | weak |
| 4.498 | V2 (Br p 98%) | C2 (Pb p 60% and Br p 20%) | 0.0016, 0.0134, 0.0274 | 0.0019 | 0.0158 | 0.0324 | weak |
| 4.499 | V9 (Br p 94%) | C1 (Pb p 63%, Br p 16% and Br s 10%) | 0.0496, 0.0057, 0.0417 | 0.0586 | 0.0067 | 0.0492 | allowed |

At Γ:

| ΔE (eV) | From | To | r² along x, y, z (Å²) | f along x | f along y | f along z | Kind |
| --- | --- | --- | --- | --- | --- | --- | --- |
| 4.032 | V1 (Br p 97%) | C1 (Pb p 59% and Br p 18%) | 0.0047, 0.0001, 0.0028 | 0.0050 | 0.0001 | 0.0030 | weak |
| 4.221 | V2 (Br p 97%) | C1 (Pb p 59% and Br p 18%) | 0.0010, 0.0013, 0.0000 | 0.0011 | 0.0014 | 0.0000 | weak |
| 4.283 | V3 (Br p 94%) | C1 (Pb p 59% and Br p 18%) | 0.0163, 0.0074, 0.0653 | 0.0183 | 0.0083 | 0.0734 | allowed |
| 4.297 | V1 (Br p 97%) | C2 (Pb p 60%, Br p 18% and Er d 12%) | 0.0042, 0.0004, 0.0028 | 0.0047 | 0.0005 | 0.0031 | weak |
| 4.305 | V4 (Br p 93%) | C1 (Pb p 59% and Br p 18%) | 0.0171, 0.0006, 0.0220 | 0.0193 | 0.0006 | 0.0249 | weak |
| 4.344 | V5 (Br p 89%) | C1 (Pb p 59% and Br p 18%) | 0.0010, 0.0029, 0.0000 | 0.0012 | 0.0032 | 0.0000 | weak |
| 4.413 | V6 (Br p 98%) | C1 (Pb p 59% and Br p 18%) | 0.0733, 0.0001, 0.0007 | 0.0849 | 0.0001 | 0.0008 | allowed |
| 4.465 | V7 (Br p 96%) | C1 (Pb p 59% and Br p 18%) | 0.1750, 0.0372, 0.0007 | 0.2050 | 0.0436 | 0.0008 | allowed |
| 4.483 | V1 (Br p 97%) | C3 (Pb p 51%, Er d 19% and Br p 16%) | 0.0053, 0.0009, 0.0173 | 0.0062 | 0.0011 | 0.0204 | weak |
| 4.487 | V2 (Br p 97%) | C2 (Pb p 60%, Br p 18% and Er d 12%) | 0.0054, 0.0016, 0.0152 | 0.0064 | 0.0019 | 0.0179 | weak |
| 4.506 | V8 (Br p 95%) | C1 (Pb p 59% and Br p 18%) | 0.2705, 0.0079, 0.0002 | 0.3200 | 0.0094 | 0.0002 | allowed |
| 4.549 | V3 (Br p 94%) | C2 (Pb p 60%, Br p 18% and Er d 12%) | 0.0157, 0.0005, 0.0002 | 0.0187 | 0.0006 | 0.0003 | weak |

The lowest transition, at (0, -0.5, 0), goes from Br p 97% to Pb p 63%, Br p 16% and Br s 10%. It is weak, with f = 0.007 along x. The lowest allowed one at the points listed lies 0.193 eV higher, at (0, -0.5, 0).

#### The spectrum

These are rows of VASP's imaginary part, every 0.1 eV and then every 0.5, on the 4×3×3 mesh, from just under the gap, before any shift.

```
  frequency dependent IMAGINARY DIELECTRIC FUNCTION (independent particle, no local field effects) density-density
     E(ev)      X         Y         Z        XY        YZ        ZX
    3.700000    0.000000    0.000000    0.000000    0.000000    0.000000    0.000000
    3.800000    0.000000    0.000000    0.000000    0.000000    0.000000    0.000000
    3.900000    0.000000    0.000000    0.000000    0.000000    0.000000    0.000000
    4.000000    0.001735    0.007218    0.000852   -0.002282   -0.001124    0.000300
    4.100000    0.008670    0.042782    0.005018   -0.011892   -0.004732    0.000661
    4.200000    0.050210    0.229127    0.033809   -0.055996   -0.008800   -0.016544
    4.300000    0.319303    1.836444    0.223850   -0.456072   -0.010119   -0.097742
    4.400000    0.541880    2.081240    0.399916   -0.278487    0.103022   -0.169869
    4.500000    1.079532    0.984349    1.798717   -0.286979    0.386619   -0.778480
    4.600000    1.288096    1.445678    1.981687   -0.202035    0.450759   -0.272350
    4.700000    3.364500    1.652154    2.638381    0.236037    0.117949   -0.455086
    4.800000    3.055530    2.974516    4.788622    0.645549    0.502322    0.316420
    4.900000    5.504972    4.480807    3.968385    1.709669   -0.327386   -0.059918
    5.000000    4.623257    5.638801    4.358856    1.277768   -0.692402    0.029275
    5.100000    5.014960    6.345329    5.082872    1.111613   -0.184708    0.058298
    5.200000    4.197305    6.016922    5.019592    0.229978   -0.723614    0.213954
    5.300000    4.521754    6.063382    5.443718   -0.309340   -0.925855    0.151592
    5.400000    4.967561    5.926209    5.558856   -0.459979   -0.948186    0.128798
    5.500000    4.834117    5.267544    5.555303   -0.127065   -0.477484    0.280478
    5.600000    5.348677    5.328521    5.865053    0.047606    0.014720    0.611067
    5.700000    4.870389    4.113274    5.217387   -0.253016    0.124258    0.446859
    5.800000    4.555345    3.857329    4.488094   -0.630119    0.143812    0.088615
    5.900000    4.371962    3.407521    4.784367   -0.299721    0.408036   -0.139316
    6.000000    4.040070    3.472483    3.666181   -0.251546    0.595320   -0.233180
    6.100000    3.494950    3.164799    3.291592   -0.128051    0.611896    0.068997
    6.200000    3.213726    3.289628    2.877944    0.060515    0.451485    0.237561
    6.300000    2.872534    3.212831    2.515702   -0.068622    0.292222    0.110920
    6.400000    2.521001    2.552793    2.507087   -0.118017    0.260255    0.004054
    6.500000    2.265177    2.762116    2.288436    0.062452    0.365989    0.102530
    6.600000    2.129475    2.357521    2.151797   -0.148282    0.348719    0.062713
    6.700000    1.822397    2.201691    2.010873   -0.015342    0.165308    0.014614
    6.800000    1.941419    2.114810    2.434432    0.075195   -0.160076   -0.116653
    6.900000    1.997166    2.166664    2.483350   -0.042036   -0.128543   -0.037425
    7.000000    2.485210    2.365071    2.946264   -0.214867   -0.262858   -0.184358
    7.100000    2.571399    2.648058    2.744154   -0.251316    0.027036   -0.103034
    7.200000    3.156363    2.809059    2.670027   -0.355627   -0.089753    0.070313
    7.300000    3.343178    3.027534    2.743000   -0.283060   -0.103541   -0.024223
    7.400000    3.806786    3.347214    3.058092   -0.166886    0.011474   -0.196892
    7.500000    4.025362    3.680018    3.689159    0.031488   -0.327568   -0.089940
    7.600000    4.391708    3.795285    4.176835    0.137779   -0.294023    0.242694
    7.700000    4.906593    4.266041    4.607871    0.346871   -0.373761    0.179083
    7.800000    4.582491    4.363527    4.467404    0.030261   -0.332697    0.205095
    7.900000    4.320525    4.542017    4.182673    0.196407   -0.239095    0.357996
    8.000000    4.225638    4.062043    3.946527    0.051696   -0.090040    0.122133
    8.100000    4.112737    4.143674    3.834622    0.095507   -0.151469    0.077446
    8.200000    4.267634    4.270529    3.888204    0.318554    0.235980    0.063802
    8.300000    4.285935    4.640966    4.027303    0.105538    0.043820    0.232015
    8.400000    5.744546    4.583326    4.603813   -0.251965    0.153577   -0.273046
    8.500000    4.601023    4.318416    4.040741    0.194651   -0.112626    0.197356
    8.600000    4.916533    4.247105    4.306476    0.062477   -0.079209    0.195428
    8.700000    4.488166    4.754950    4.355150    0.060504   -0.253414   -0.069291
    8.800000    4.114442    4.127153    4.443697    0.251845   -0.332115   -0.271410
    8.900000    4.051649    3.944337    4.546656   -0.023292   -0.017736   -0.091626
    9.000000    4.198620    3.653047    4.481378   -0.263631   -0.157940    0.021998
    9.100000    3.902971    3.111451    3.974894   -0.271412    0.001605   -0.100343
    9.200000    4.160575    3.111562    3.619883   -0.224071    0.066448    0.062088
    9.300000    3.833507    3.528982    3.755222   -0.246998   -0.032433   -0.213317
    9.400000    4.026577    3.757909    3.823616   -0.145905   -0.044055   -0.315330
    9.500000    3.773669    3.853844    4.017612   -0.144872    0.189976   -0.310878
    9.600000    3.986167    3.825508    4.043364   -0.141434    0.154538   -0.330154
    9.700000    4.343069    4.219456    4.014244    0.174503    0.305163   -0.025298
    9.800000    3.888615    3.979699    3.745104    0.010772    0.130161   -0.120948
    9.900000    3.695378    3.910228    4.348841   -0.059153   -0.126825    0.022052
   10.000000    4.147553    3.998461    4.034979   -0.033995   -0.056733    0.008109
   10.100000    4.108631    3.901051    3.929939   -0.315287   -0.211189    0.044677
   10.200000    3.515081    3.614497    3.700530   -0.010257    0.077749    0.031789
   10.300000    3.842594    3.363632    3.813304   -0.144025    0.155790   -0.183847
   10.400000    3.624993    3.664782    3.949870    0.212263    0.042963   -0.019668
   10.500000    3.497237    3.384778    3.642887    0.102269   -0.001822   -0.044168
   10.600000    3.245654    3.201536    3.575527    0.035777    0.090679    0.154549
   10.700000    3.465694    3.058913    3.296052    0.076933    0.033278    0.103684
   10.800000    3.117777    3.171180    3.217764   -0.056877    0.167517   -0.096227
   10.900000    3.154436    3.104536    3.430331   -0.144979   -0.085806   -0.046285
   11.000000    2.990025    3.866947    2.995320   -0.358530   -0.007253   -0.056075
   11.100000    2.888722    3.437846    3.211549   -0.155549   -0.102192    0.005444
   11.200000    2.746687    2.929017    3.730726   -0.101259    0.192256   -0.245971
   11.300000    3.377209    3.065207    3.147808    0.197534    0.088811    0.002799
   11.400000    3.217555    2.871373    3.902790    0.068844    0.215330   -0.474058
   11.500000    2.885608    2.979375    3.112889    0.097658    0.154546   -0.148609
   11.600000    3.469955    3.105285    3.645729    0.148519   -0.156883    0.267055
   11.700000    3.602082    3.202878    3.332251    0.334329   -0.256842    0.043134
   11.800000    2.669618    2.729736    2.507718    0.152828   -0.029084    0.059894
   11.900000    2.708685    2.792298    2.681513   -0.073968    0.027284   -0.038724
   12.000000    2.559139    2.694492    2.426972    0.020832    0.008856   -0.010954
   12.100000    2.482431    2.706306    2.537214   -0.060916    0.148227    0.058405
   12.200000    2.521980    2.585431    2.574991   -0.082027    0.003959    0.088527
   12.300000    2.255853    2.229204    2.104966    0.111462    0.022863    0.158413
   12.400000    2.435432    2.625499    2.189044    0.032433   -0.020522    0.137738
   12.500000    2.395689    2.249134    2.226751    0.058372    0.105920    0.087108
   12.600000    2.136062    2.013278    1.964750    0.067179    0.014642    0.084569
   12.700000    2.077587    2.160975    2.018878    0.082931    0.098016    0.166432
   12.800000    2.069309    1.992812    2.074779    0.045419    0.139264    0.024260
   12.900000    2.003487    1.972076    1.932677    0.157872    0.066544    0.023628
   13.000000    1.829453    2.021948    1.853830    0.041893    0.166090   -0.031414
   13.100000    1.789015    1.857698    1.709124    0.047166   -0.003671   -0.015940
   13.200000    1.787786    1.672324    1.773427    0.015899    0.007864   -0.065290
   13.300000    1.696446    1.855451    1.787667    0.029785    0.035488   -0.055687
   13.400000    1.742786    1.633605    1.600771   -0.033992   -0.047062    0.082504
   13.500000    1.750659    1.709581    1.605997    0.016373    0.019898   -0.010337
   13.600000    1.555771    1.488050    1.503218    0.016708    0.066022   -0.073023
   13.700000    1.587171    1.530533    1.616724    0.007521    0.029533   -0.094700
   13.800000    1.390846    1.477012    1.415977   -0.000844    0.015034   -0.040149
   13.900000    1.311666    1.319193    1.439377    0.003844    0.056313   -0.100795
   14.000000    1.392758    1.627989    1.465965    0.046830    0.072507   -0.005676
   14.500000    1.164206    1.241837    1.201581    0.000506    0.009004   -0.082445
   15.000000    1.071475    1.045098    1.073675   -0.054560    0.015537   -0.025366
   15.500000    0.907590    0.935959    0.938646   -0.010164   -0.018679   -0.000629
   16.000000    0.845584    0.899423    0.819208    0.007597   -0.010564    0.010622
   16.500000    0.771900    0.790219    0.827296   -0.013533    0.028337    0.005016
   17.000000    0.709202    0.727985    0.713996   -0.013662    0.013380    0.000482
   17.500000    0.657713    0.657384    0.668656   -0.035905    0.003491    0.016444
   18.000000    0.586966    0.604527    0.610593   -0.006450    0.004548   -0.000395
   18.500000    0.634520    0.616065    0.623703   -0.017515   -0.014544   -0.021733
   19.000000    0.579337    0.548931    0.566575   -0.015034   -0.014554   -0.010267
   19.500000    0.486210    0.473742    0.475646   -0.013063   -0.012244   -0.001149
   20.000000    0.437611    0.423914    0.404383    0.002691   -0.009886    0.004107
   20.500000    0.467566    0.473257    0.485011   -0.001608    0.039181    0.048960
   21.000000    0.598104    0.673560    0.638491    0.013271   -0.004349    0.043405
   21.500000    0.325810    0.313443    0.329216    0.003910   -0.001233   -0.004477
   22.000000    0.273047    0.278601    0.269723    0.007847    0.000428   -0.000121
   22.500000    0.235609    0.241349    0.250260    0.005175    0.009802    0.005780
   23.000000    0.228837    0.231478    0.225952    0.002353   -0.000280   -0.002927
   23.500000    0.206120    0.210762    0.212223   -0.000885    0.006562   -0.000870
   24.000000    0.188782    0.194781    0.195869   -0.001492    0.006082   -0.002096
```

Every transition under 30 eV was moved up by the 0.624 eV that brings the gap to HSE06's, with its dipole kept, and ε₁ was found again. That takes the mean static permittivity from 3.82 to 3.61, with principal values from 3.58 to 3.64.

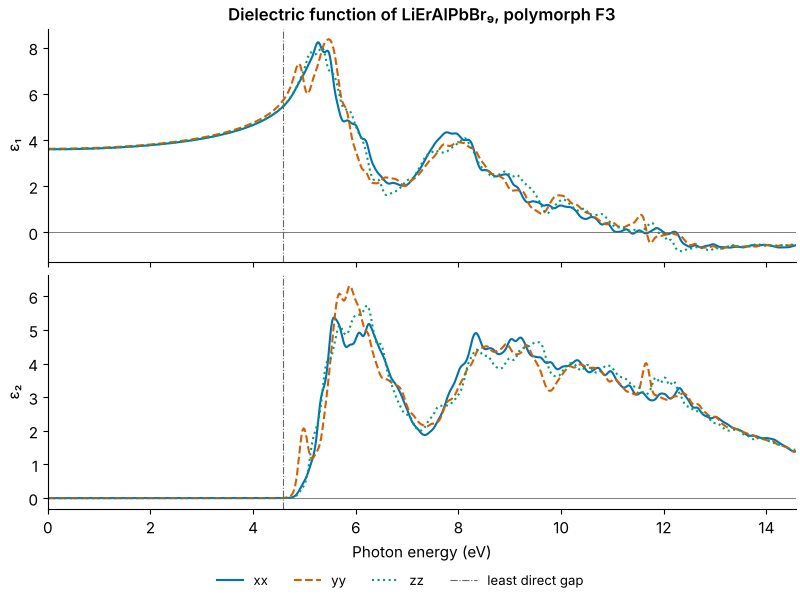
The real (top) and imaginary (bottom) diagonal parts of the dielectric tensor from independent transitions in r²SCAN+rVV10, moved up by 0.62 eV to HSE06's gap, smoothed by 0.05 eV.

The table gives the tensor that results, in the axes above, each value as a mean over 0.02 eV. The complex index is n + ik = √ε, the absorption coefficient is α = 4πk/λ, and the reflectance face on is |(√ε − 1)/(√ε + 1)|². In the table n, k and α are those of the mean of the tensor's diagonal, and R is the mean over its three principal polarisations.

| Energy (eV) | ε₁ xx | ε₁ yy | ε₁ zz | ε₁ xy | ε₁ xz | ε₁ yz | ε₂ xx | ε₂ yy | ε₂ zz | ε₂ xy | ε₂ xz | ε₂ yz | n | k | α (1/µm) | R (%) |
| --- | --- | --- | --- | --- | --- | --- | --- | --- | --- | --- | --- | --- | --- | --- | --- | --- |
| 0.0 | 3.60 | 3.62 | 3.60 | 0.02 | 0.01 | -0.01 | 0.00 | 0.00 | 0.00 | 0.00 | 0.00 | 0.00 | 1.900 | 0.000 | 0.00 | 9.6 |
| 0.5 | 3.61 | 3.63 | 3.61 | 0.02 | 0.01 | -0.01 | 0.00 | 0.00 | 0.00 | 0.00 | 0.00 | 0.00 | 1.902 | 0.000 | 0.00 | 9.7 |
| 1.0 | 3.64 | 3.67 | 3.64 | 0.02 | 0.01 | -0.01 | 0.00 | 0.00 | 0.00 | 0.00 | 0.00 | 0.00 | 1.911 | 0.000 | 0.00 | 9.8 |
| 1.5 | 3.70 | 3.72 | 3.70 | 0.02 | 0.01 | -0.01 | 0.00 | 0.00 | 0.00 | 0.00 | 0.00 | 0.00 | 1.925 | 0.000 | 0.00 | 10.0 |
| 2.0 | 3.78 | 3.81 | 3.78 | 0.02 | 0.01 | -0.01 | 0.00 | 0.00 | 0.00 | 0.00 | 0.00 | 0.00 | 1.947 | 0.000 | 0.00 | 10.3 |
| 2.5 | 3.90 | 3.93 | 3.90 | 0.03 | 0.01 | -0.01 | 0.00 | 0.00 | 0.00 | 0.00 | 0.00 | 0.00 | 1.977 | 0.000 | 0.00 | 10.8 |
| 3.0 | 4.06 | 4.10 | 4.06 | 0.03 | 0.01 | -0.01 | 0.00 | 0.00 | 0.00 | 0.00 | 0.00 | 0.00 | 2.019 | 0.000 | 0.00 | 11.4 |
| 3.5 | 4.29 | 4.36 | 4.30 | 0.03 | 0.01 | -0.01 | 0.00 | 0.00 | 0.00 | 0.00 | 0.00 | 0.00 | 2.078 | 0.000 | 0.00 | 12.3 |
| 3.6 | 4.35 | 4.42 | 4.36 | 0.04 | 0.01 | -0.01 | 0.00 | 0.00 | 0.00 | 0.00 | 0.00 | 0.00 | 2.092 | 0.000 | 0.00 | 12.5 |
| 3.7 | 4.42 | 4.49 | 4.43 | 0.04 | 0.01 | -0.01 | 0.00 | 0.00 | 0.00 | 0.00 | 0.00 | 0.00 | 2.108 | 0.000 | 0.00 | 12.7 |
| 3.8 | 4.49 | 4.57 | 4.50 | 0.04 | 0.00 | -0.01 | 0.00 | 0.00 | 0.00 | 0.00 | 0.00 | 0.00 | 2.126 | 0.000 | 0.00 | 13.0 |
| 3.9 | 4.57 | 4.65 | 4.58 | 0.04 | 0.00 | -0.01 | 0.00 | 0.00 | 0.00 | 0.00 | 0.00 | 0.00 | 2.144 | 0.000 | 0.00 | 13.2 |
| 4.0 | 4.65 | 4.75 | 4.66 | 0.04 | 0.00 | -0.01 | 0.00 | 0.00 | 0.00 | 0.00 | 0.00 | 0.00 | 2.165 | 0.000 | 0.00 | 13.6 |
| 4.1 | 4.75 | 4.85 | 4.76 | 0.05 | 0.00 | 0.00 | 0.00 | 0.00 | 0.00 | 0.00 | 0.00 | 0.00 | 2.188 | 0.000 | 0.00 | 13.9 |
| 4.2 | 4.86 | 4.98 | 4.87 | 0.05 | 0.00 | 0.00 | 0.00 | 0.00 | 0.00 | 0.00 | 0.00 | 0.00 | 2.214 | 0.000 | 0.00 | 14.3 |
| 4.3 | 4.98 | 5.12 | 4.99 | 0.05 | -0.01 | 0.00 | 0.00 | 0.00 | 0.00 | 0.00 | 0.00 | 0.00 | 2.243 | 0.000 | 0.00 | 14.7 |
| 4.4 | 5.12 | 5.28 | 5.14 | 0.05 | -0.01 | 0.00 | 0.00 | 0.00 | 0.00 | 0.00 | 0.00 | 0.00 | 2.276 | 0.000 | 0.00 | 15.2 |
| 4.5 | 5.28 | 5.49 | 5.30 | 0.05 | -0.02 | 0.00 | 0.00 | 0.00 | 0.00 | 0.00 | 0.00 | 0.00 | 2.315 | 0.000 | 0.00 | 15.7 |
| 4.6 | 5.48 | 5.76 | 5.51 | 0.04 | -0.03 | 0.01 | 0.00 | 0.00 | 0.00 | 0.00 | 0.00 | 0.00 | 2.362 | 0.000 | 0.01 | 16.4 |
| 4.7 | 5.73 | 6.12 | 5.76 | 0.02 | -0.05 | 0.01 | 0.01 | 0.03 | 0.00 | -0.01 | 0.00 | 0.00 | 2.423 | 0.003 | 0.15 | 17.3 |
| 4.8 | 6.08 | 6.76 | 6.10 | -0.04 | -0.10 | 0.03 | 0.03 | 0.13 | 0.02 | -0.03 | -0.01 | -0.01 | 2.513 | 0.012 | 0.59 | 18.5 |
| 4.9 | 6.55 | 7.67 | 6.57 | -0.14 | -0.14 | 0.05 | 0.21 | 1.19 | 0.15 | -0.28 | -0.08 | 0.01 | 2.635 | 0.098 | 4.86 | 20.3 |
| 5.0 | 6.88 | 6.18 | 7.02 | 0.45 | -0.17 | 0.16 | 0.50 | 2.39 | 0.38 | -0.43 | -0.15 | 0.07 | 2.596 | 0.211 | 10.67 | 20.3 |
| 5.1 | 7.41 | 5.99 | 8.12 | 0.39 | -0.29 | 0.25 | 0.88 | 1.04 | 1.12 | -0.18 | -0.53 | 0.23 | 2.685 | 0.189 | 9.76 | 21.0 |
| 5.2 | 7.80 | 6.94 | 7.58 | 0.73 | 0.36 | -0.12 | 1.25 | 1.27 | 1.96 | -0.22 | -0.38 | 0.48 | 2.741 | 0.272 | 14.33 | 22.1 |
| 5.3 | 8.34 | 7.57 | 7.92 | 0.89 | 0.36 | -0.21 | 3.38 | 1.54 | 2.61 | 0.37 | -0.42 | 0.11 | 2.853 | 0.440 | 23.66 | 24.1 |
| 5.4 | 7.61 | 8.38 | 8.14 | 1.14 | 0.54 | -0.24 | 3.78 | 3.26 | 4.63 | 1.08 | 0.45 | 0.96 | 2.914 | 0.667 | 36.53 | 26.0 |
| 5.5 | 8.08 | 8.54 | 6.97 | 0.83 | 0.40 | -0.81 | 5.23 | 4.15 | 3.95 | 1.77 | 0.03 | 0.11 | 2.907 | 0.764 | 42.60 | 26.5 |
| 5.6 | 5.52 | 7.54 | 6.42 | -0.64 | 0.00 | -0.76 | 5.05 | 5.55 | 4.51 | 1.60 | 0.21 | -0.54 | 2.712 | 0.928 | 52.69 | 26.1 |
| 5.7 | 4.91 | 5.87 | 5.41 | -1.35 | 0.07 | -0.46 | 5.13 | 6.14 | 5.29 | 1.26 | 0.15 | -0.01 | 2.561 | 1.078 | 62.26 | 26.5 |
| 5.8 | 4.77 | 5.63 | 5.35 | -1.40 | 0.31 | -0.60 | 4.38 | 5.72 | 4.93 | 0.38 | 0.12 | -0.59 | 2.501 | 1.001 | 58.87 | 24.7 |
| 5.9 | 4.68 | 4.09 | 5.46 | -0.99 | 0.03 | -0.21 | 4.77 | 6.47 | 5.31 | -0.32 | 0.31 | -0.88 | 2.451 | 1.125 | 67.29 | 25.6 |
| 6.0 | 4.85 | 3.57 | 4.65 | -0.43 | 0.16 | 0.30 | 4.63 | 5.72 | 5.42 | -0.50 | 0.10 | -0.92 | 2.365 | 1.111 | 67.56 | 24.7 |
| 6.1 | 3.93 | 2.71 | 4.12 | -0.18 | 0.34 | 0.81 | 5.04 | 5.60 | 5.36 | -0.15 | 0.18 | -0.81 | 2.237 | 1.192 | 73.71 | 25.2 |
| 6.2 | 4.38 | 3.00 | 3.73 | -0.22 | 0.41 | 0.94 | 4.97 | 4.90 | 5.75 | 0.09 | 0.48 | -0.17 | 2.246 | 1.158 | 72.79 | 24.7 |
| 6.3 | 3.01 | 2.00 | 2.42 | -0.66 | -0.37 | 0.64 | 5.04 | 4.33 | 5.34 | -0.05 | 0.71 | 0.08 | 1.997 | 1.228 | 78.41 | 24.2 |
| 6.4 | 2.58 | 2.08 | 2.30 | -0.32 | -0.51 | 0.71 | 4.71 | 3.93 | 4.33 | -0.65 | 0.16 | -0.06 | 1.901 | 1.137 | 73.76 | 21.8 |
| 6.5 | 2.47 | 2.32 | 2.07 | 0.01 | -0.16 | 0.49 | 4.34 | 3.50 | 4.81 | -0.40 | -0.23 | 0.38 | 1.883 | 1.120 | 73.81 | 21.2 |
| 6.6 | 2.25 | 2.40 | 1.60 | 0.14 | -0.07 | 0.36 | 3.96 | 3.54 | 3.69 | -0.36 | -0.20 | 0.58 | 1.782 | 1.047 | 70.02 | 19.3 |
| 6.7 | 2.23 | 2.21 | 1.70 | 0.15 | 0.15 | 0.05 | 3.44 | 3.43 | 3.41 | -0.13 | 0.01 | 0.69 | 1.737 | 0.986 | 66.96 | 17.8 |
| 6.8 | 2.07 | 2.24 | 1.85 | 0.07 | 0.13 | -0.09 | 3.26 | 3.30 | 2.88 | 0.05 | 0.21 | 0.47 | 1.705 | 0.923 | 63.62 | 16.5 |
| 6.9 | 1.94 | 2.03 | 1.95 | -0.09 | -0.15 | -0.17 | 2.98 | 3.19 | 2.54 | -0.06 | 0.21 | 0.29 | 1.656 | 0.876 | 61.28 | 15.3 |
| 7.0 | 2.02 | 1.98 | 2.30 | -0.09 | -0.04 | -0.12 | 2.64 | 2.68 | 2.47 | -0.05 | -0.05 | 0.23 | 1.650 | 0.788 | 55.89 | 13.7 |
| 7.1 | 2.29 | 2.37 | 2.23 | -0.02 | -0.02 | -0.24 | 2.22 | 2.52 | 2.36 | 0.02 | 0.15 | 0.44 | 1.673 | 0.707 | 50.87 | 12.6 |
| 7.2 | 2.63 | 2.51 | 2.75 | -0.04 | -0.18 | -0.26 | 2.15 | 2.43 | 2.11 | -0.17 | 0.18 | 0.34 | 1.743 | 0.640 | 46.68 | 12.3 |
| 7.3 | 2.96 | 2.77 | 3.12 | 0.01 | -0.15 | -0.43 | 1.93 | 2.19 | 2.01 | -0.02 | 0.10 | 0.17 | 1.808 | 0.564 | 41.75 | 12.0 |
| 7.4 | 3.42 | 3.06 | 3.48 | -0.06 | -0.18 | -0.46 | 1.91 | 2.05 | 2.27 | 0.03 | -0.02 | -0.06 | 1.902 | 0.546 | 40.94 | 12.8 |
| 7.5 | 3.67 | 3.14 | 3.51 | -0.17 | -0.08 | -0.36 | 1.96 | 2.15 | 2.18 | 0.00 | 0.04 | -0.08 | 1.933 | 0.543 | 41.27 | 13.1 |
| 7.6 | 4.05 | 3.50 | 3.54 | -0.11 | -0.21 | -0.20 | 2.34 | 2.23 | 2.86 | -0.17 | 0.04 | -0.26 | 2.018 | 0.613 | 47.23 | 14.9 |
| 7.7 | 4.23 | 3.87 | 3.50 | -0.13 | 0.05 | -0.03 | 2.61 | 2.69 | 2.95 | -0.25 | -0.15 | -0.06 | 2.074 | 0.663 | 51.72 | 16.2 |
| 7.8 | 4.32 | 3.62 | 3.46 | 0.02 | 0.02 | -0.16 | 3.13 | 2.99 | 2.75 | -0.42 | 0.07 | -0.14 | 2.076 | 0.713 | 56.35 | 16.7 |
| 7.9 | 4.21 | 3.81 | 3.64 | 0.17 | -0.15 | -0.22 | 3.30 | 3.00 | 2.90 | -0.23 | 0.00 | -0.11 | 2.103 | 0.730 | 58.44 | 17.2 |
| 8.0 | 4.25 | 3.97 | 3.85 | 0.39 | 0.02 | -0.16 | 3.89 | 3.41 | 3.13 | -0.32 | -0.20 | 0.02 | 2.161 | 0.804 | 65.22 | 18.8 |
| 8.1 | 3.97 | 3.98 | 4.23 | 0.35 | 0.25 | -0.33 | 3.90 | 3.45 | 3.39 | 0.14 | -0.11 | -0.25 | 2.177 | 0.823 | 67.56 | 19.2 |
| 8.2 | 4.04 | 3.54 | 3.77 | 0.32 | 0.35 | -0.05 | 4.11 | 3.81 | 4.18 | 0.06 | 0.09 | -0.37 | 2.158 | 0.934 | 77.63 | 20.4 |
| 8.3 | 3.55 | 3.69 | 3.70 | 0.23 | -0.03 | -0.21 | 5.13 | 4.09 | 4.54 | 0.34 | 0.30 | -0.27 | 2.180 | 1.051 | 88.45 | 22.2 |
| 8.4 | 2.72 | 3.21 | 3.05 | -0.17 | 0.01 | 0.19 | 4.91 | 4.62 | 4.40 | 0.30 | 0.24 | -0.41 | 2.064 | 1.125 | 95.76 | 22.5 |
| 8.5 | 2.69 | 2.97 | 2.79 | 0.13 | 0.12 | 0.22 | 4.36 | 4.50 | 4.15 | 0.10 | 0.26 | -0.15 | 1.998 | 1.085 | 93.44 | 21.4 |
| 8.6 | 2.57 | 2.46 | 2.40 | 0.02 | -0.31 | 0.25 | 4.59 | 4.70 | 4.43 | 0.00 | 0.26 | -0.10 | 1.959 | 1.167 | 101.72 | 22.6 |
| 8.7 | 2.29 | 2.45 | 2.40 | 0.00 | -0.17 | 0.14 | 4.45 | 4.34 | 3.94 | 0.06 | 0.03 | -0.06 | 1.904 | 1.115 | 98.30 | 21.3 |
| 8.8 | 2.50 | 2.33 | 2.50 | 0.06 | -0.03 | 0.25 | 4.29 | 4.50 | 3.87 | 0.28 | -0.01 | 0.22 | 1.913 | 1.103 | 98.35 | 21.1 |
| 8.9 | 2.50 | 2.35 | 2.75 | -0.29 | -0.10 | -0.11 | 4.39 | 4.68 | 4.02 | 0.26 | 0.21 | 0.07 | 1.947 | 1.121 | 101.09 | 21.7 |
| 9.0 | 2.55 | 1.82 | 2.54 | -0.20 | -0.23 | -0.05 | 4.57 | 4.34 | 4.10 | -0.03 | 0.00 | 0.05 | 1.899 | 1.141 | 104.10 | 21.9 |
| 9.1 | 1.99 | 1.86 | 2.49 | -0.07 | 0.01 | -0.05 | 4.48 | 4.15 | 3.89 | 0.05 | 0.09 | -0.18 | 1.843 | 1.132 | 104.44 | 21.3 |
| 9.2 | 1.84 | 1.77 | 2.27 | -0.11 | -0.34 | -0.10 | 4.92 | 4.31 | 4.50 | 0.03 | 0.26 | -0.03 | 1.863 | 1.229 | 114.60 | 23.3 |
| 9.3 | 1.33 | 1.75 | 2.04 | -0.02 | -0.29 | -0.13 | 4.61 | 4.63 | 4.47 | 0.06 | -0.11 | -0.22 | 1.814 | 1.259 | 118.63 | 23.7 |
| 9.4 | 1.31 | 0.98 | 1.88 | -0.09 | -0.33 | 0.14 | 4.21 | 4.35 | 4.52 | 0.26 | -0.19 | -0.43 | 1.727 | 1.262 | 120.21 | 23.5 |
| 9.5 | 1.23 | 0.89 | 1.55 | -0.38 | 0.04 | 0.28 | 4.28 | 4.09 | 4.70 | 0.00 | -0.19 | -0.08 | 1.696 | 1.285 | 123.75 | 24.1 |
| 9.6 | 1.27 | 0.74 | 1.20 | -0.38 | -0.13 | 0.12 | 4.39 | 3.88 | 4.78 | -0.21 | 0.01 | -0.08 | 1.666 | 1.305 | 127.02 | 24.5 |
| 9.7 | 1.16 | 0.83 | 0.68 | -0.08 | -0.12 | 0.36 | 3.96 | 3.32 | 4.25 | -0.29 | -0.17 | -0.10 | 1.555 | 1.236 | 121.47 | 22.8 |
| 9.8 | 1.13 | 1.26 | 0.94 | -0.01 | -0.28 | 0.29 | 4.03 | 3.09 | 3.62 | -0.23 | 0.13 | -0.01 | 1.559 | 1.148 | 114.01 | 20.7 |
| 9.9 | 1.08 | 1.62 | 1.29 | -0.01 | -0.28 | 0.11 | 3.73 | 3.47 | 3.64 | -0.21 | -0.19 | -0.01 | 1.609 | 1.122 | 112.59 | 20.3 |
| 10.0 | 1.24 | 1.61 | 1.49 | 0.02 | -0.18 | 0.21 | 3.91 | 3.72 | 3.75 | -0.19 | -0.28 | -0.02 | 1.659 | 1.143 | 115.87 | 20.8 |
| 10.1 | 1.08 | 1.54 | 1.35 | 0.02 | -0.03 | 0.28 | 4.06 | 4.00 | 4.07 | -0.18 | -0.36 | 0.15 | 1.670 | 1.211 | 123.97 | 22.3 |
| 10.2 | 1.04 | 1.17 | 1.15 | 0.11 | 0.06 | 0.02 | 4.03 | 3.95 | 4.06 | -0.13 | -0.35 | 0.20 | 1.626 | 1.234 | 127.61 | 22.7 |
| 10.3 | 0.98 | 1.34 | 0.93 | 0.19 | 0.25 | 0.17 | 4.06 | 3.80 | 3.87 | 0.06 | -0.08 | 0.13 | 1.603 | 1.219 | 127.28 | 22.5 |
| 10.4 | 0.65 | 1.01 | 1.04 | -0.03 | 0.11 | -0.10 | 3.88 | 3.91 | 3.69 | -0.03 | -0.14 | 0.10 | 1.555 | 1.231 | 129.78 | 22.7 |
| 10.5 | 0.54 | 0.90 | 1.09 | -0.03 | 0.03 | -0.10 | 3.77 | 3.95 | 4.06 | -0.11 | 0.05 | -0.06 | 1.559 | 1.259 | 134.03 | 23.4 |
| 10.6 | 0.79 | 0.77 | 0.79 | -0.10 | 0.06 | -0.04 | 3.72 | 3.86 | 3.79 | 0.01 | -0.07 | -0.01 | 1.526 | 1.243 | 133.50 | 23.0 |
| 10.7 | 0.67 | 0.59 | 0.89 | -0.02 | 0.11 | 0.09 | 3.90 | 3.82 | 3.73 | -0.32 | -0.08 | -0.22 | 1.517 | 1.258 | 136.38 | 23.3 |
| 10.8 | 0.24 | 0.42 | 0.85 | 0.24 | 0.03 | 0.23 | 3.66 | 3.75 | 3.78 | -0.08 | -0.02 | 0.06 | 1.461 | 1.277 | 139.81 | 24.2 |
| 10.9 | 0.53 | 0.25 | 0.52 | 0.10 | -0.06 | 0.06 | 3.68 | 3.57 | 4.03 | -0.10 | -0.14 | 0.21 | 1.453 | 1.294 | 142.95 | 24.5 |
| 11.0 | 0.03 | 0.56 | 0.28 | 0.13 | 0.17 | -0.04 | 3.77 | 3.50 | 3.91 | 0.23 | 0.00 | 0.01 | 1.419 | 1.313 | 146.34 | 25.1 |
| 11.1 | 0.09 | 0.24 | 0.25 | -0.10 | 0.03 | 0.11 | 3.40 | 3.41 | 3.72 | 0.18 | -0.01 | -0.05 | 1.362 | 1.290 | 145.07 | 24.8 |
| 11.2 | 0.07 | 0.16 | 0.29 | -0.04 | 0.07 | 0.16 | 3.22 | 3.33 | 3.53 | -0.01 | 0.12 | 0.03 | 1.331 | 1.263 | 143.39 | 24.3 |
| 11.3 | 0.26 | 0.36 | 0.11 | -0.04 | -0.07 | -0.03 | 3.34 | 3.11 | 3.47 | 0.03 | 0.02 | 0.14 | 1.335 | 1.239 | 141.91 | 23.6 |
| 11.4 | -0.09 | 0.40 | 0.09 | -0.04 | -0.09 | 0.04 | 3.15 | 3.10 | 3.33 | -0.08 | -0.07 | 0.15 | 1.290 | 1.237 | 142.90 | 23.9 |
| 11.5 | 0.18 | 0.67 | 0.19 | -0.13 | 0.02 | -0.09 | 3.07 | 3.12 | 3.42 | -0.14 | -0.02 | 0.03 | 1.336 | 1.200 | 139.82 | 22.6 |
| 11.6 | -0.09 | 0.78 | 0.03 | 0.02 | -0.10 | -0.08 | 3.24 | 3.82 | 3.12 | -0.38 | 0.03 | 0.05 | 1.350 | 1.258 | 147.90 | 24.3 |
| 11.7 | -0.08 | -0.73 | 0.31 | 0.39 | -0.02 | 0.16 | 2.90 | 4.14 | 3.12 | -0.37 | -0.03 | -0.28 | 1.270 | 1.334 | 158.18 | 26.3 |
| 11.8 | 0.01 | -0.28 | 0.52 | 0.27 | -0.12 | 0.23 | 2.93 | 3.04 | 3.70 | -0.14 | -0.30 | 0.13 | 1.285 | 1.253 | 149.86 | 24.8 |
| 11.9 | 0.27 | -0.18 | -0.30 | 0.32 | 0.16 | -0.04 | 3.14 | 3.14 | 3.48 | 0.15 | -0.13 | 0.18 | 1.262 | 1.289 | 155.42 | 25.7 |
| 12.0 | 0.15 | -0.10 | 0.19 | 0.19 | -0.22 | -0.03 | 3.14 | 3.02 | 3.76 | 0.07 | -0.20 | 0.26 | 1.302 | 1.270 | 154.49 | 24.8 |
| 12.1 | -0.12 | -0.02 | -0.46 | 0.11 | 0.36 | -0.21 | 2.77 | 2.74 | 2.81 | 0.18 | -0.20 | 0.13 | 1.135 | 1.220 | 149.67 | 25.0 |
| 12.2 | 0.19 | -0.02 | -0.58 | 0.15 | 0.28 | -0.20 | 2.94 | 3.00 | 3.80 | 0.05 | 0.25 | -0.20 | 1.248 | 1.301 | 160.91 | 26.0 |
| 12.3 | 0.05 | -0.02 | -0.55 | 0.31 | 0.08 | -0.12 | 3.91 | 3.02 | 3.27 | 0.27 | 0.33 | -0.12 | 1.271 | 1.337 | 166.66 | 27.2 |
| 12.4 | -0.57 | -0.50 | -0.93 | -0.15 | 0.01 | 0.17 | 3.44 | 3.53 | 2.84 | 0.56 | 0.13 | -0.15 | 1.156 | 1.415 | 177.84 | 30.6 |
| 12.5 | -0.76 | -0.67 | -0.70 | -0.25 | -0.01 | 0.12 | 2.93 | 3.06 | 2.85 | 0.15 | -0.05 | 0.03 | 1.077 | 1.368 | 173.29 | 30.3 |
| 12.6 | -0.51 | -0.44 | -0.70 | -0.02 | 0.06 | 0.13 | 2.64 | 2.70 | 2.51 | -0.05 | 0.05 | -0.07 | 1.030 | 1.271 | 162.27 | 28.2 |
| 12.7 | -0.74 | -0.69 | -0.72 | -0.04 | 0.08 | 0.12 | 2.56 | 2.78 | 2.60 | -0.05 | 0.08 | 0.11 | 1.007 | 1.315 | 169.28 | 30.2 |
| 12.8 | -0.53 | -0.62 | -0.63 | 0.04 | 0.06 | -0.01 | 2.42 | 2.58 | 2.52 | -0.07 | 0.06 | 0.07 | 0.996 | 1.258 | 163.24 | 28.4 |
| 12.9 | -0.60 | -0.71 | -0.91 | 0.14 | 0.02 | 0.06 | 2.28 | 2.37 | 2.27 | 0.10 | 0.14 | -0.02 | 0.918 | 1.258 | 164.44 | 30.3 |
| 13.0 | -0.51 | -0.54 | -0.65 | -0.03 | -0.03 | 0.04 | 2.51 | 2.45 | 2.22 | 0.15 | 0.12 | 0.02 | 0.973 | 1.230 | 162.06 | 28.1 |
| 13.1 | -0.61 | -0.68 | -0.71 | 0.02 | -0.05 | 0.11 | 2.33 | 2.20 | 2.12 | 0.06 | 0.11 | 0.06 | 0.907 | 1.221 | 162.12 | 29.3 |
| 13.2 | -0.62 | -0.68 | -0.64 | -0.06 | -0.02 | 0.04 | 2.28 | 2.21 | 2.05 | 0.08 | 0.09 | 0.04 | 0.903 | 1.209 | 161.69 | 28.9 |
| 13.3 | -0.67 | -0.52 | -0.53 | 0.04 | -0.04 | 0.08 | 2.12 | 2.16 | 2.03 | 0.12 | 0.17 | 0.09 | 0.896 | 1.173 | 158.14 | 28.0 |
| 13.4 | -0.63 | -0.64 | -0.54 | -0.04 | -0.18 | 0.11 | 2.03 | 1.99 | 2.00 | 0.06 | 0.07 | 0.06 | 0.864 | 1.161 | 157.68 | 28.4 |
| 13.5 | -0.63 | -0.65 | -0.69 | 0.01 | -0.09 | -0.08 | 2.04 | 2.04 | 1.95 | 0.16 | 0.00 | 0.14 | 0.853 | 1.177 | 161.05 | 29.2 |
| 13.6 | -0.64 | -0.53 | -0.58 | -0.08 | -0.13 | 0.00 | 1.87 | 1.96 | 1.85 | 0.02 | -0.01 | 0.15 | 0.837 | 1.134 | 156.25 | 28.2 |
| 13.7 | -0.58 | -0.58 | -0.66 | -0.02 | -0.10 | -0.09 | 1.85 | 1.86 | 1.82 | 0.05 | 0.00 | 0.06 | 0.817 | 1.128 | 156.68 | 28.6 |
| 13.8 | -0.60 | -0.71 | -0.46 | -0.10 | -0.03 | -0.02 | 1.88 | 1.88 | 1.82 | 0.05 | -0.08 | 0.01 | 0.825 | 1.127 | 157.64 | 28.3 |
| 13.9 | -0.58 | -0.49 | -0.55 | -0.05 | -0.02 | -0.04 | 1.80 | 1.82 | 1.77 | 0.03 | -0.02 | 0.01 | 0.817 | 1.100 | 154.94 | 27.6 |
| 14.0 | -0.57 | -0.59 | -0.64 | -0.06 | -0.04 | 0.00 | 1.79 | 1.70 | 1.68 | 0.02 | 0.09 | -0.10 | 0.784 | 1.101 | 156.18 | 28.7 |
| 14.1 | -0.58 | -0.58 | -0.61 | 0.01 | -0.11 | 0.02 | 1.70 | 1.73 | 1.64 | 0.01 | -0.04 | 0.05 | 0.775 | 1.090 | 155.82 | 28.6 |
| 14.2 | -0.69 | -0.62 | -0.57 | -0.06 | -0.08 | 0.00 | 1.69 | 1.55 | 1.56 | 0.05 | -0.04 | 0.09 | 0.740 | 1.083 | 155.91 | 29.6 |
| 14.3 | -0.63 | -0.57 | -0.54 | -0.03 | -0.03 | -0.07 | 1.55 | 1.54 | 1.57 | 0.01 | -0.08 | 0.06 | 0.734 | 1.059 | 153.43 | 28.9 |
| 14.4 | -0.67 | -0.56 | -0.59 | -0.04 | -0.03 | -0.03 | 1.55 | 1.59 | 1.53 | 0.01 | -0.04 | 0.02 | 0.729 | 1.066 | 155.61 | 29.3 |
| 14.5 | -0.62 | -0.53 | -0.53 | -0.02 | -0.02 | -0.03 | 1.38 | 1.38 | 1.50 | 0.01 | -0.12 | 0.06 | 0.695 | 1.022 | 150.13 | 29.1 |
| 15.0 | -0.45 | -0.46 | -0.45 | -0.02 | 0.00 | -0.12 | 1.30 | 1.25 | 1.21 | -0.01 | -0.13 | 0.00 | 0.663 | 0.946 | 143.85 | 27.6 |
| 15.5 | -0.27 | -0.28 | -0.32 | -0.03 | 0.05 | 0.01 | 1.09 | 1.10 | 1.10 | -0.03 | 0.03 | -0.03 | 0.651 | 0.844 | 132.57 | 24.3 |
| 16.0 | -0.25 | -0.22 | -0.24 | -0.01 | 0.03 | -0.01 | 0.96 | 0.98 | 0.97 | -0.01 | 0.02 | -0.03 | 0.619 | 0.786 | 127.54 | 23.6 |
| 16.5 | -0.19 | -0.15 | -0.14 | 0.02 | 0.04 | -0.01 | 0.89 | 0.86 | 0.84 | 0.02 | 0.00 | -0.01 | 0.598 | 0.720 | 120.41 | 22.1 |
| 17.0 | -0.09 | -0.09 | -0.06 | -0.02 | 0.00 | 0.02 | 0.80 | 0.83 | 0.82 | -0.01 | -0.01 | 0.00 | 0.608 | 0.670 | 115.42 | 19.9 |
| 17.5 | -0.01 | -0.01 | -0.02 | -0.01 | 0.01 | -0.01 | 0.72 | 0.72 | 0.73 | -0.01 | 0.02 | 0.00 | 0.597 | 0.606 | 107.45 | 18.2 |
| 18.0 | 0.04 | 0.00 | 0.04 | 0.00 | 0.00 | -0.02 | 0.64 | 0.66 | 0.68 | 0.00 | 0.01 | -0.02 | 0.586 | 0.563 | 102.75 | 17.3 |
| 18.5 | 0.10 | 0.10 | 0.07 | 0.00 | -0.01 | -0.02 | 0.62 | 0.65 | 0.62 | 0.00 | 0.00 | -0.01 | 0.604 | 0.522 | 97.86 | 15.1 |
| 19.0 | 0.12 | 0.11 | 0.08 | 0.00 | -0.01 | 0.01 | 0.61 | 0.64 | 0.65 | -0.02 | 0.01 | -0.03 | 0.611 | 0.519 | 99.92 | 14.7 |
| 19.5 | 0.13 | 0.13 | 0.10 | -0.02 | 0.01 | -0.02 | 0.60 | 0.59 | 0.58 | 0.02 | 0.02 | -0.02 | 0.600 | 0.490 | 96.92 | 14.3 |
| 20.0 | 0.15 | 0.14 | 0.15 | -0.01 | 0.01 | 0.01 | 0.50 | 0.51 | 0.47 | -0.02 | 0.01 | -0.01 | 0.577 | 0.428 | 86.81 | 13.6 |
| 20.5 | 0.25 | 0.23 | 0.21 | 0.00 | 0.01 | 0.00 | 0.45 | 0.44 | 0.45 | 0.00 | 0.02 | 0.00 | 0.604 | 0.369 | 76.59 | 10.8 |
| 21.0 | 0.35 | 0.29 | 0.38 | -0.02 | -0.01 | 0.00 | 0.60 | 0.71 | 0.59 | -0.03 | 0.03 | 0.01 | 0.728 | 0.437 | 92.96 | 8.3 |
| 21.5 | 0.18 | 0.27 | 0.17 | -0.03 | 0.03 | 0.03 | 0.79 | 0.68 | 0.61 | 0.01 | -0.05 | -0.05 | 0.682 | 0.509 | 110.85 | 11.7 |
| 22.0 | 0.09 | 0.09 | 0.13 | 0.01 | -0.01 | 0.01 | 0.39 | 0.41 | 0.39 | 0.00 | -0.01 | 0.00 | 0.506 | 0.391 | 87.14 | 16.4 |
| 22.5 | 0.19 | 0.19 | 0.19 | 0.02 | 0.00 | 0.01 | 0.30 | 0.29 | 0.30 | 0.01 | -0.01 | 0.01 | 0.521 | 0.283 | 64.62 | 13.0 |
| 23.0 | 0.26 | 0.25 | 0.27 | 0.00 | 0.00 | 0.01 | 0.25 | 0.24 | 0.25 | 0.01 | 0.00 | 0.00 | 0.558 | 0.221 | 51.63 | 9.9 |
| 23.5 | 0.32 | 0.32 | 0.33 | 0.00 | 0.00 | 0.00 | 0.23 | 0.24 | 0.23 | 0.00 | 0.01 | 0.01 | 0.601 | 0.194 | 46.11 | 7.6 |
| 24.0 | 0.37 | 0.36 | 0.38 | 0.00 | 0.00 | 0.00 | 0.22 | 0.22 | 0.21 | 0.00 | 0.00 | 0.01 | 0.629 | 0.173 | 42.19 | 6.2 |
| 24.5 | 0.38 | 0.38 | 0.39 | 0.00 | 0.00 | 0.00 | 0.19 | 0.20 | 0.19 | 0.00 | 0.00 | 0.00 | 0.638 | 0.152 | 37.72 | 5.7 |
| 25.0 | 0.42 | 0.43 | 0.42 | 0.00 | 0.00 | 0.00 | 0.18 | 0.18 | 0.18 | 0.00 | 0.00 | 0.01 | 0.664 | 0.134 | 33.85 | 4.7 |

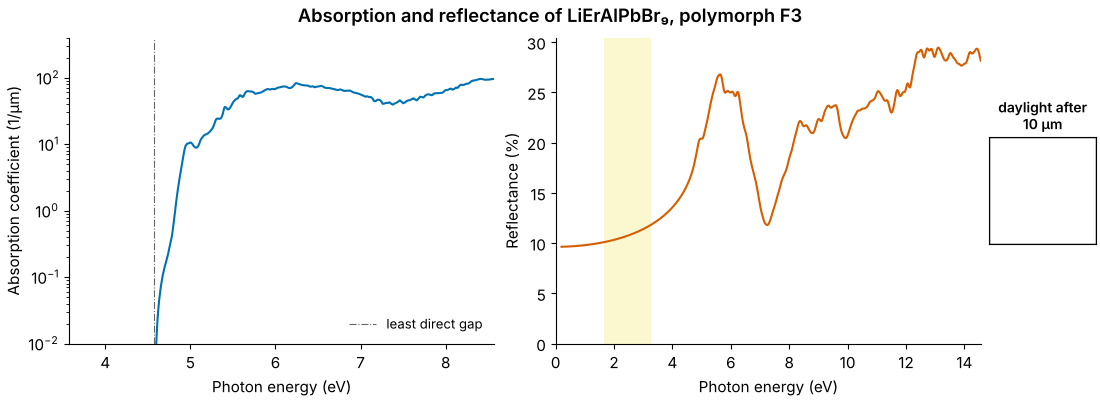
The absorption coefficient of the mean permittivity (left), and the reflectance face on as a mean over polarisations, smoothed by 0.05 eV (middle), moved up by 0.62 eV to HSE06's gap. Yellow marks the visible range. The square is the colour of daylight after 10 µm of the crystal, with no loss to reflection.

Daylight that has passed 10 µm of the crystal has the CIELAB coordinates L* 100, a* 0, b* 0, which is colourless. With no shift it has L* 100, a* 0, b* 0, which is colourless. Daylight and the eye are the CIE's standards, D65 and the observer of 1931.

These are the most prominent peaks of the mean ε₂ between bands below 15 eV, after smoothing by 0.1 eV. The shares are those of the transitions within 0.25 eV of each, by the shells on which they start and end.

| Energy (eV) | ε₂ | Largest shares |
| --- | --- | --- |
| 5.98 | 5.31 | Br p → Pb p 36%, Br p → Er d 30% and Br p → Br p 16% |
| 9.26 | 4.48 | Br p → Er d 23%, Br p → Br p 22% and Br p → Br d 14% |

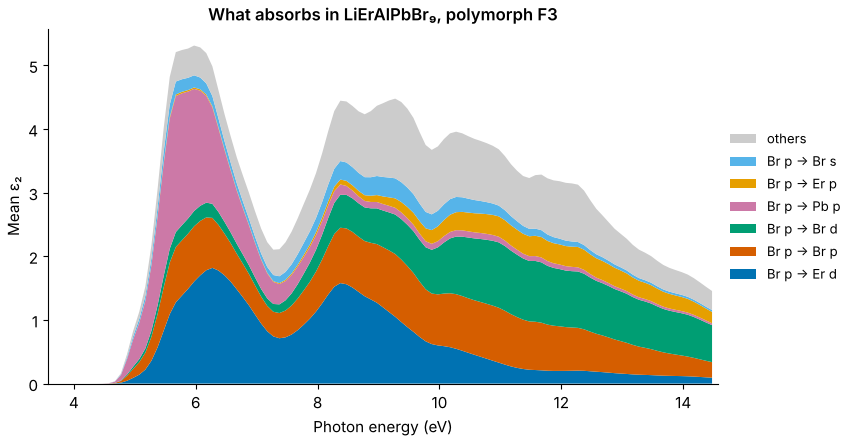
The mean ε₂, moved up by 0.62 eV to HSE06's gap, smoothed by 0.1 eV and split by the shells on which its transitions start and end. The shares are those at the coarser mesh's points, by the states' weights in the atoms' spheres.

#### Energy loss and films

A fast electron loses energy in proportion to −Im(1/ε), which peaks at a plasmon, where ε₁ passes through zero. A peak at which ε₁ stays far from zero comes from transitions between bands, and the main plasmon can lie above the range shown. Local fields, which are left out, move such peaks, and transitions above 30 eV count here only by their static part.

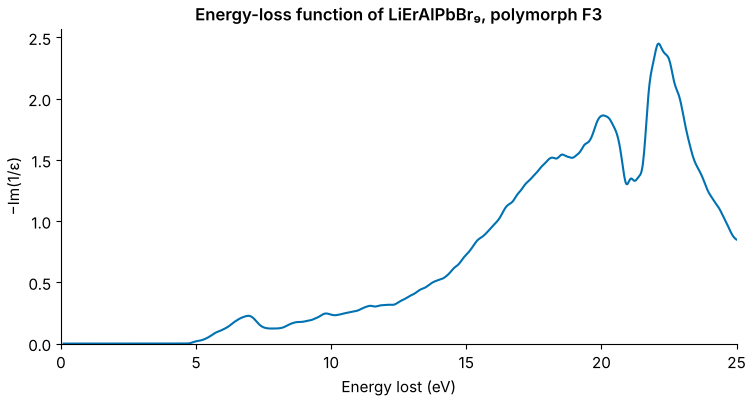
The loss function of the mean permittivity, as fast electrons would see it at small angles, moved up by 0.62 eV to HSE06's gap, smoothed by 0.1 eV.

| Peak (eV) | −Im(1/ε) | ε₁ there | ε₂ there |
| --- | --- | --- | --- |
| 20.06 | 1.86 | 0.16 | 0.47 |
| 22.12 | 2.45 | 0.14 | 0.33 |

A free-standing film of thickness d passes the share |(1 − r²) e^(iδ) / (1 − r² e^(2iδ))|² of the light, with r = (√ε − 1)/(√ε + 1) and δ = 2π √ε d/λ. The table gives it in %, for the mean permittivity.

| Wavelength (nm) | 50 nm | 200 nm | 1000 nm |
| --- | --- | --- | --- |
| 193 | 2.1 | 0.0 | 0.0 |
| 248 | 47.2 | 7.7 | 0.0 |
| 355 | 62.8 | 67.2 | 70.6 |
| 405 | 63.0 | 100.0 | 100.0 |
| 486 | 66.7 | 68.6 | 89.8 |
| 589 | 72.1 | 72.6 | 69.6 |
| 656 | 75.4 | 86.8 | 96.9 |
| 1064 | 87.8 | 77.6 | 69.5 |
| 1550 | 93.6 | 67.7 | 68.0 |
| 2500 | 97.4 | 76.0 | 68.0 |

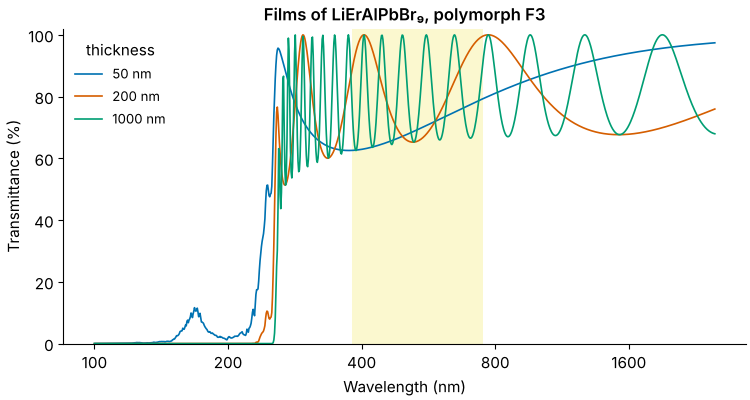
The transmittance of free-standing films of fine grains, with their interference fringes, moved up by 0.62 eV to HSE06's gap. Yellow marks the visible range.

#### Refractive index

Under the gap the principal indices are the roots of the tensor's eigenvalues, and the birefringence is the greatest less the least. The lattice's part, which lowers the index in the infrared, is left out.

| Wavelength (nm) | Least | Middle | Greatest | Mean | Birefringence |
| --- | --- | --- | --- | --- | --- |
| 355 | 2.067 | 2.074 | 2.090 | 2.077 | 0.023 |
| 405 | 2.016 | 2.023 | 2.036 | 2.025 | 0.020 |
| 486 | 1.973 | 1.979 | 1.990 | 1.981 | 0.017 |
| 589 | 1.945 | 1.951 | 1.961 | 1.952 | 0.016 |
| 656 | 1.934 | 1.940 | 1.949 | 1.941 | 0.015 |
| 1064 | 1.908 | 1.914 | 1.922 | 1.915 | 0.014 |
| 1550 | 1.900 | 1.906 | 1.914 | 1.907 | 0.014 |
| 2500 | 1.896 | 1.902 | 1.909 | 1.902 | 0.013 |
| 5000 | 1.894 | 1.900 | 1.907 | 1.900 | 0.013 |

The Abbe number is (n₅₈₉ − 1)/(n₄₈₆ − n₆₅₆) = 0.9523/0.03935 = 24. Infrared phonons and excitons, which are missing, would both lower it.

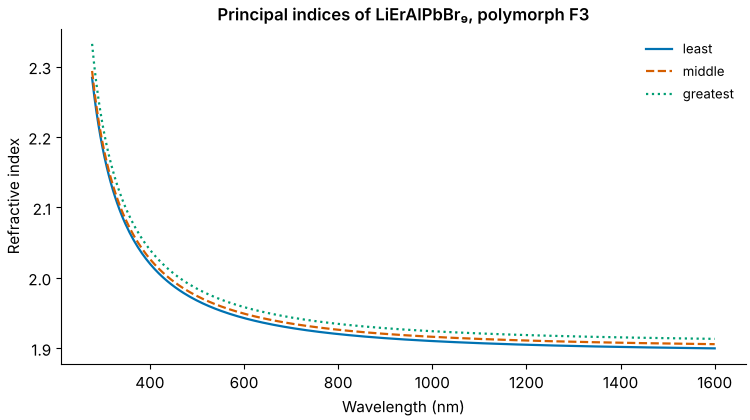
The three principal refractive indices where the crystal doesn't absorb by direct transitions, moved up by 0.62 eV to HSE06's gap. The lattice's part is left out.

Up to 3.43 eV the mean permittivity fits Sellmeier's form n² = 1.9199 + 1.6896 λ²/(λ² − 0.03699), with λ in µm, and misses by 3.2e-04 as a root mean square. From it come the group index, n − λ dn/dλ, and the dispersion of the group velocity, λ³/(2πc²) d²n/dλ². The lattice's part, which turns the dispersion negative in the infrared, is left out.

| Wavelength (nm) | Index | Group index | Dispersion (fs²/mm) |
| --- | --- | --- | --- |
| 405 | 2.025 | 2.339 | 902 |
| 486 | 1.981 | 2.168 | 590 |
| 589 | 1.952 | 2.068 | 412 |
| 656 | 1.941 | 2.031 | 346 |
| 1064 | 1.915 | 1.946 | 181 |
| 1550 | 1.907 | 1.921 | 118 |
| 2500 | 1.903 | 1.908 | 71 |

#### Excitons

The band structure's run gave the edges' curvatures along x, y and z, as inverse masses in units of the free electron's: 0.913, 0.094, 0.157 for holes and 1.039, 0.294, 1.354 for electrons. Their means are 0.388 and 0.896, so the reduced mass is μ = 1/(0.388 + 0.896) = 0.779. With the electronic permittivity ε = 3.61, the hydrogen model binds an exciton by 13.606 eV × μ/ε² = 814 meV, at a radius of 0.529 Å × ε/μ = 2.5 Å. That radius is under 8 Å, the least at which the model is trusted here, so the number only says that the exciton is tightly bound.

#### Error bars

Each value was found again from the coarser mesh's spectrum, and with the gap raised by its own error bar. Its error bar is the root of the sum of the two changes' squares. That covers the sampling of the Brillouin zone alone. The last column has each value with r²SCAN+rVV10's own gap, and so shows how much it hangs on the functional. Neither covers excitons, local fields or the lattice's motion.

|  | Finer mesh | Coarser mesh | Gap raised by its error bar | ± | With no shift |
| --- | --- | --- | --- | --- | --- |
| Mean electronic permittivity after the shift | 3.609 | 3.609 | 3.607 | 0.002 | 3.820 |
| Least principal permittivity | 3.585 | 3.586 | 3.583 | 0.002 | 3.792 |
| Greatest principal permittivity | 3.635 | 3.634 | 3.633 | 0.002 | 3.850 |
| Mean index at 589 nm | 1.9523 | 1.9521 | 1.9515 | 0.0008 | 2.0242 |
| Birefringence at 589 nm without local fields | 0.0157 | 0.0152 | 0.0156 | 0.0004 | 0.0184 |
| Abbe number | 24.2 | 24.2 | 24.3 | 0.1 | 18.8 |
| Energy at which absorption first reaches 1 per µm (eV) | 4.821 | 4.802 | 4.827 | 0.020 | 4.204 |
| Absorption 0.5 eV above the least direct gap (1/µm) | 8.88 | 9.65 | 8.87 | 0.77 | 7.72 |
| Absorption 1 eV above the least direct gap (1/µm) | 53.00 | 54.74 | 52.58 | 1.79 | 46.46 |
| Reflectance at 589 nm (%) | 10.40 | 10.40 | 10.39 | 0.01 | 11.47 |

The error bar of HSE06's gaps is the 0.0073 eV between its two meshes, and covers the mesh alone.

#### Limits

The shift rests on HSE06. Another hybrid can give another gap, which the error bars don't cover.

The exciton's radius is too small for the hydrogen model, so its binding is only a rough size.

Local fields differ between the axes, so they can change the birefringence by far more than its error bar here. A self-consistent response to a field includes them, and this spectrum doesn't.



Further known sources of error: the limited number of empty bands.

## Carrier masses of LiErAlPbBr9 (F3)

The bands are VASP's, in r²SCAN, with a Hubbard U where the polymorph has one.

The values are those of state F3-1, which stands for the polymorph.

### The bands

The cell, in Å, is the one relaxed in r²SCAN+rVV10, with 26 atoms. Tensors below are in its Cartesian frame, directions in square brackets are the nearest short multiples of its vectors, within 8°, and k-points are fractions of its reciprocal vectors.

```
    7.8552    -0.0027    -0.0050
   -0.3331    10.0075    -0.0009
   -3.1965    -0.9960    10.5021
```

The density was found in r²SCAN without spin–orbit coupling, in VASP, with plane waves to 500 eV on a 4×3×3 mesh. rVV10, which serves the forces, is left out.

VASP printed these iterations, with the energy, its change and the residuals:

```
       N       E                     dE             d eps       ncg     rms          rms(c)
DAV:   1    -0.481250796780E+03   -0.48125E+03   -0.43386E+00  6300   0.114E+01    0.295E+00
DAV:   2    -0.481229270154E+03    0.21527E-01   -0.26288E-01  7980   0.279E+00    0.200E+00
DAV:   3    -0.481226458813E+03    0.28113E-02   -0.95761E-02  7230   0.121E+00    0.791E-01
DAV:   4    -0.481226370570E+03    0.88243E-04   -0.14376E-02  7305   0.433E-01    0.232E-01
DAV:   5    -0.481226419994E+03   -0.49424E-04   -0.19304E-03  6165   0.148E-01    0.653E-02
DAV:   6    -0.481226402381E+03    0.17613E-04   -0.36769E-04  6285   0.878E-02    0.337E-02
DAV:   7    -0.481226408567E+03   -0.61858E-05   -0.58644E-05  3000   0.410E-02    0.125E-02
DAV:   8    -0.481226407082E+03    0.14849E-05   -0.17266E-05  3015   0.537E-02
   1 F= -.48122641E+03 E0= -.48122641E+03  d E =-.451151E-21
```

Transport needs the bands' slopes within a few kT of each edge, which a uniform mesh smooths over where a valley is narrow. So the levels were found on a 6×4×4 mesh, and its spacing was then halved, up to three times, wherever a band bends sharply near an edge. That gave 155 distinct k-points, 52 of them on the uniform mesh. 23 valence and 9 conduction bands come within 1.2 eV of the edges, and BoltzTraP2 fitted each by a Fourier series that reaches 83 Å in real space. The density, the levels and the fit took 708 s on 60 CPUs (AMD EPYC).

These are the levels in eV that VASP returned at those k-points, beginning with the nearest to either edge. V1 is the highest valence level and C1 the lowest conduction level.

| k | V3 | V2 | V1 | C1 | C2 | C3 |
| --- | --- | --- | --- | --- | --- | --- |
| (0, 0.5, 0) | −0.9551 | −0.9050 | −0.7106 | 3.2694 | 3.6180 | 3.7917 |
| (0, 0.375, 0) | −0.9507 | −0.9090 | −0.7127 | 3.2763 | 3.6167 | 3.7881 |
| (0, 0.5, 0.125) | −0.9531 | −0.9152 | −0.7136 | 3.2970 | 3.6158 | 3.7939 |
| (0, 0.375, 0.125) | −0.9681 | −0.9241 | −0.7147 | 3.2971 | 3.6181 | 3.7923 |
| (0, 0.375, −0.125) | −0.9431 | −0.9087 | −0.7163 | 3.3086 | 3.6071 | 3.7928 |
| (0, 0.25, 0) | −0.9469 | −0.9123 | −0.7170 | 3.2968 | 3.6112 | 3.7846 |
| (0, 0.25, 0.125) | −0.9549 | −0.9331 | −0.7187 | 3.3120 | 3.6124 | 3.7916 |
| (0, 0.5, 0.25) | −0.9745 | −0.9108 | −0.7193 | 3.3675 | 3.6077 | 3.8001 |
| (0, 0.375, 0.25) | −0.9744 | −0.9256 | −0.7199 | 3.3594 | 3.6121 | 3.8002 |
| (0, 0.25, −0.125) | −0.9547 | −0.8995 | −0.7203 | 3.3299 | 3.5950 | 3.7930 |
| (0, 0.125, 0) | −0.9569 | −0.9121 | −0.7205 | 3.3236 | 3.6031 | 3.7849 |
| (0, 0.375, −0.25) | −0.9652 | −0.8956 | −0.7216 | 3.3820 | 3.5897 | 3.8057 |
| (0, 0, 0) | −0.9749 | −0.9133 | −0.7217 | 3.3368 | 3.5991 | 3.7857 |
| (0, 0.125, 0.125) | −0.9487 | −0.9308 | −0.7225 | 3.3378 | 3.5999 | 3.7937 |
| (0, 0.125, −0.125) | −0.9762 | −0.9019 | −0.7231 | 3.3520 | 3.5867 | 3.7947 |
| (0, 0.5, 0.375) | −0.9873 | −0.8927 | −0.7233 | 3.4505 | 3.5898 | 3.8071 |
| (0, 0.25, 0.25) | −0.9613 | −0.9320 | −0.7236 | 3.3645 | 3.6021 | 3.8055 |
| (0, 0.375, 0.375) | −0.9822 | −0.9011 | −0.7239 | 3.4353 | 3.5955 | 3.8086 |
| (0.083, 0.5, −0.125) | −0.9589 | −0.9112 | −0.7239 | 3.3046 | 3.6275 | 3.8045 |
| (0, 0, 0.125) | −0.9680 | −0.9172 | −0.7240 | 3.3568 | 3.5886 | 3.7955 |
| (0, 0.25, −0.25) | −0.9714 | −0.8870 | −0.7247 | 3.3990 | 3.5701 | 3.8108 |
| (0, 0.5, 0.5) | −0.9883 | −0.8852 | −0.7247 | 3.4989 | 3.5695 | 3.8099 |
| (0, 0.375, −0.375) | −0.9791 | −0.8828 | −0.7249 | 3.4643 | 3.5669 | 3.8138 |
| (0.083, −0.375, −0.125) | −0.9703 | −0.9176 | −0.7251 | 3.2985 | 3.6297 | 3.8056 |
| (0, 0.375, 0.5) | −0.9835 | −0.8842 | −0.7256 | 3.4918 | 3.5652 | 3.8131 |
| (0.083, −0.375, 0) | −0.9608 | −0.9080 | −0.7290 | 3.2860 | 3.6254 | 3.7981 |
| (0, 0.25, 0.375) | −0.9712 | −0.9036 | −0.7272 | 3.4289 | 3.5853 | 3.8162 |
| (0, 0.125, 0.25) | −0.9646 | −0.9230 | −0.7273 | 3.3841 | 3.5847 | 3.8112 |
| (0.083, 0.5, 0) | −0.9591 | −0.9058 | −0.7273 | 3.2866 | 3.6255 | 3.7980 |
| (0.083, 0.5, −0.25) | −0.9699 | −0.9142 | −0.7273 | 3.3695 | 3.6212 | 3.8136 |
| (0, 0.125, −0.25) | −0.9791 | −0.8937 | −0.7274 | 3.4107 | 3.5619 | 3.8139 |
| (0, 0.25, −0.375) | −0.9773 | −0.8788 | −0.7275 | 3.4702 | 3.5479 | 3.8194 |
| (0.083, 0.375, −0.125) | −0.9395 | −0.9104 | −0.7277 | 3.3230 | 3.6178 | 3.7973 |
| (0.083, −0.375, −0.25) | −0.9676 | −0.9265 | −0.7277 | 3.3578 | 3.6247 | 3.8146 |
| (0, 0.25, 0.5) | −0.9772 | −0.8836 | −0.7283 | 3.4784 | 3.5596 | 3.8187 |
| (0, 0, 0.25) | −0.9666 | −0.9129 | −0.7286 | 3.4051 | 3.5687 | 3.8147 |
| (0.083, −0.25, −0.125) | −0.9516 | −0.9217 | −0.7297 | 3.3117 | 3.6223 | 3.8019 |
| (0.083, 0.375, 0) | −0.9506 | −0.9112 | −0.7303 | 3.3001 | 3.6228 | 3.7907 |
| (0, 0.125, −0.375) | −0.9796 | −0.8862 | −0.7306 | 3.4643 | 3.5481 | 3.8239 |
| (0, 0.125, 0.375) | −0.9722 | −0.9023 | −0.7309 | 3.4364 | 3.5710 | 3.8232 |
| (0.083, 0.375, −0.25) | −0.9575 | −0.9008 | −0.7314 | 3.3895 | 3.6020 | 3.8125 |
| (0, 0.125, 0.5) | −0.9771 | −0.8879 | −0.7319 | 3.4699 | 3.5587 | 3.8249 |
| (0.083, −0.25, −0.25) | −0.9648 | −0.9218 | −0.7321 | 3.3634 | 3.6116 | 3.8139 |
| (0, 0, 0.375) | −0.9696 | −0.9000 | −0.7323 | 3.4512 | 3.5585 | 3.8271 |
| (0.083, −0.375, −0.375) | −0.9852 | −0.9090 | −0.7327 | 3.4371 | 3.6089 | 3.8204 |
| (0.083, 0.5, −0.375) | −0.9941 | −0.8981 | −0.7332 | 3.4540 | 3.6029 | 3.8200 |
| (0.083, −0.25, 0) | −0.9510 | −0.9113 | −0.7332 | 3.3032 | 3.6195 | 3.7956 |
| (0, 0, 0.5) | −0.9709 | −0.8939 | −0.7336 | 3.4676 | 3.5595 | 3.8294 |
| (0.083, 0.25, −0.125) | −0.9379 | −0.9029 | −0.7340 | 3.3465 | 3.6047 | 3.7914 |
| (0.083, −0.125, −0.125) | −0.9467 | −0.9158 | −0.7346 | 3.3399 | 3.6081 | 3.7982 |
| (0.083, 0.5, 0.125) | −0.9541 | −0.9198 | −0.7348 | 3.3220 | 3.6204 | 3.7968 |
| (0.083, −0.375, 0.125) | −0.9596 | −0.9100 | −0.7360 | 3.3266 | 3.6136 | 3.8009 |
| (0.083, −0.25, −0.375) | −0.9801 | −0.9045 | −0.7363 | 3.4328 | 3.5951 | 3.8222 |
| (0.083, 0.25, 0) | −0.9408 | −0.9164 | −0.7364 | 3.3220 | 3.6170 | 3.7848 |
| (0.083, −0.375, 0.5) | −0.9903 | −0.8944 | −0.7367 | 3.4992 | 3.5814 | 3.8227 |
| (0.083, 0.25, −0.25) | −0.9571 | −0.8905 | −0.7372 | 3.4088 | 3.5804 | 3.8124 |
| (0.083, 0.375, 0.125) | −0.9624 | −0.9307 | −0.7372 | 3.3271 | 3.6219 | 3.7934 |
| (0.083, 0.375, −0.375) | −0.9816 | −0.8852 | −0.7373 | 3.4716 | 3.5774 | 3.8222 |
| (0.083, −0.125, 0) | −0.9499 | −0.9128 | −0.7373 | 3.3317 | 3.6102 | 3.7930 |
| (0.083, −0.125, −0.25) | −0.9575 | −0.9111 | −0.7373 | 3.3859 | 3.5910 | 3.8131 |
| (0.083, 0, −0.125) | −0.9585 | −0.9048 | −0.7380 | 3.3640 | 3.5965 | 3.7941 |
| (0.083, 0.125, −0.125) | −0.9518 | −0.8976 | −0.7381 | 3.3653 | 3.5955 | 3.7905 |
| (0.083, −0.25, 0.125) | −0.9613 | −0.9049 | −0.7386 | 3.3439 | 3.6024 | 3.8046 |
| (0.083, −0.25, 0.5) | −0.9873 | −0.8904 | −0.7390 | 3.4857 | 3.5752 | 3.8261 |
| (0.083, −0.375, 0.25) | −0.9688 | −0.9010 | −0.7394 | 3.4034 | 3.5977 | 3.8131 |
| (0.083, 0.5, 0.25) | −0.9683 | −0.9146 | −0.7397 | 3.3944 | 3.6133 | 3.8027 |
| (0.083, −0.25, 0.375) | −0.9809 | −0.8875 | −0.7403 | 3.4816 | 3.5654 | 3.8295 |
| (0.083, 0, 0) | −0.9541 | −0.9120 | −0.7404 | 3.3507 | 3.6053 | 3.7883 |
| (0.083, 0.125, 0) | −0.9465 | −0.9117 | −0.7405 | 3.3444 | 3.6091 | 3.7842 |
| (0.083, −0.25, 0.25) | −0.9683 | −0.8947 | −0.7406 | 3.4160 | 3.5810 | 3.8216 |
| (0.083, 0, −0.25) | −0.9579 | −0.9027 | −0.7408 | 3.4101 | 3.5746 | 3.8141 |
| (0.083, 0.125, −0.25) | −0.9647 | −0.8914 | −0.7409 | 3.4188 | 3.5700 | 3.8137 |
| (0.083, −0.125, −0.375) | −0.9714 | −0.8981 | −0.7419 | 3.4431 | 3.5764 | 3.8243 |
| (0.083, −0.125, 0.125) | −0.9543 | −0.9123 | −0.7420 | 3.3668 | 3.5939 | 3.8059 |
| (0.083, 0.375, 0.25) | −0.9748 | −0.9261 | −0.7422 | 3.3881 | 3.6179 | 3.8028 |
| (0.083, 0.25, 0.125) | −0.9595 | −0.9376 | −0.7424 | 3.3412 | 3.6171 | 3.7952 |
| (0.083, 0.25, −0.375) | −0.9772 | −0.8811 | −0.7424 | 3.4784 | 3.5567 | 3.8256 |
| (0.083, 0.375, 0.375) | −0.9770 | −0.9000 | −0.7434 | 3.4571 | 3.6035 | 3.8155 |
| (0.083, −0.125, 0.25) | −0.9646 | −0.9039 | −0.7445 | 3.4261 | 3.5748 | 3.8252 |
| (0.083, −0.125, 0.5) | −0.9790 | −0.8904 | −0.7446 | 3.4775 | 3.5721 | 3.8300 |
| (0.083, −0.125, 0.375) | −0.9785 | −0.8934 | −0.7452 | 3.4723 | 3.5685 | 3.8337 |
| (0.083, 0, 0.125) | −0.9502 | −0.9286 | −0.7455 | 3.3758 | 3.5954 | 3.8037 |
| (0.083, 0, −0.375) | −0.9646 | −0.8974 | −0.7458 | 3.4584 | 3.5634 | 3.8297 |
| (0.083, 0.125, −0.375) | −0.9796 | −0.8879 | −0.7459 | 3.4711 | 3.5559 | 3.8303 |
| (0.083, 0.125, 0.125) | −0.9543 | −0.9333 | −0.7462 | 3.3623 | 3.6061 | 3.7997 |
| (0.083, 0.25, 0.5) | −0.9762 | −0.8852 | −0.7464 | 3.4870 | 3.5719 | 3.8288 |
| (0.083, 0.25, 0.25) | −0.9582 | −0.9384 | −0.7469 | 3.3896 | 3.6110 | 3.8136 |
| (0.083, 0.25, 0.375) | −0.9674 | −0.9064 | −0.7480 | 3.4444 | 3.5985 | 3.8278 |
| (0.083, 0, 0.25) | −0.9602 | −0.9266 | −0.7492 | 3.4210 | 3.5830 | 3.8265 |
| (0.083, 0, 0.5) | −0.9724 | −0.8979 | −0.7494 | 3.4724 | 3.5745 | 3.8375 |
| (0.083, 0.125, 0.5) | −0.9801 | −0.8937 | −0.7498 | 3.4737 | 3.5748 | 3.8368 |
| (0.083, 0, 0.375) | −0.9730 | −0.9097 | −0.7504 | 3.4577 | 3.5800 | 3.8396 |
| (0.083, 0.125, 0.25) | −0.9578 | −0.9370 | −0.7504 | 3.4035 | 3.5976 | 3.8233 |
| (0.083, 0.125, 0.375) | −0.9680 | −0.9129 | −0.7515 | 3.4453 | 3.5903 | 3.8380 |
| (0.167, 0.5, −0.25) | −0.9577 | −0.9231 | −0.7604 | 3.3973 | 3.6503 | 3.8380 |
| (0.167, 0.5, −0.125) | −0.9624 | −0.9120 | −0.7615 | 3.3407 | 3.6524 | 3.8246 |
| (0.167, −0.375, −0.125) | −0.9618 | −0.9104 | −0.7641 | 3.3288 | 3.6537 | 3.8278 |
| (0.167, −0.375, 0) | −0.9529 | −0.9082 | −0.7725 | 3.3246 | 3.6472 | 3.8166 |
| (0.167, −0.25, −0.25) | −0.9603 | −0.9089 | −0.7687 | 3.3849 | 3.6357 | 3.8328 |
| (0.167, 0.5, 0) | −0.9669 | −0.9092 | −0.7705 | 3.3316 | 3.6463 | 3.8142 |
| (0.167, −0.25, −0.125) | −0.9493 | −0.9041 | −0.7708 | 3.3386 | 3.6442 | 3.8211 |
| (0.167, 0.25, −0.25) | −0.9461 | −0.9022 | −0.7732 | 3.4413 | 3.6081 | 3.8231 |
| (0.167, 0.5, 0.5) | −0.9807 | −0.9029 | −0.7732 | 3.5398 | 3.6125 | 3.8462 |
| (0.167, −0.25, 0.5) | −0.9926 | −0.9036 | −0.7740 | 3.5035 | 3.6146 | 3.8465 |
| (0.167, 0.375, 0) | −0.9579 | −0.9149 | −0.7747 | 3.3502 | 3.6417 | 3.8049 |
| (0.167, −0.25, 0) | −0.9385 | −0.9056 | −0.7774 | 3.3378 | 3.6408 | 3.8134 |
| (0.167, −0.125, −0.125) | −0.9451 | −0.8963 | −0.7778 | 3.3665 | 3.6282 | 3.8091 |
| (0.167, −0.25, 0.25) | −0.9532 | −0.9121 | −0.7782 | 3.4515 | 3.6118 | 3.8408 |
| (0.167, −0.375, 0.125) | −0.9448 | −0.9173 | −0.7784 | 3.3699 | 3.6362 | 3.8179 |
| (0.167, 0.5, 0.125) | −0.9603 | −0.9230 | −0.7790 | 3.3713 | 3.6404 | 3.8122 |
| (0.167, −0.25, 0.125) | −0.9306 | −0.9175 | −0.7803 | 3.3830 | 3.6263 | 3.8219 |
| (0.167, 0.5, 0.25) | −0.9540 | −0.9234 | −0.7810 | 3.4413 | 3.6361 | 3.8209 |
| (0.167, 0, −0.25) | −0.9495 | −0.8940 | −0.7813 | 3.4336 | 3.5972 | 3.8174 |
| (0.167, 0.375, 0.125) | −0.9573 | −0.9344 | −0.7835 | 3.3797 | 3.6403 | 3.8087 |
| (0.167, −0.125, 0) | −0.9415 | −0.8994 | −0.7835 | 3.3658 | 3.6297 | 3.8052 |
| (0.167, 0.25, 0) | −0.9451 | −0.9182 | −0.7839 | 3.3714 | 3.6345 | 3.7940 |
| (0.167, 0.25, 0.5) | −0.9786 | −0.8929 | −0.7871 | 3.5077 | 3.6105 | 3.8536 |
| (0.167, 0, 0) | −0.9493 | −0.8978 | −0.7895 | 3.3882 | 3.6227 | 3.7932 |
| (0.167, 0, 0.5) | −0.9782 | −0.9078 | −0.7914 | 3.4857 | 3.6138 | 3.8564 |
| (0.167, 0.25, 0.25) | −0.9606 | −0.9363 | −0.7942 | 3.4308 | 3.6381 | 3.8366 |
| (0.167, 0, 0.25) | −0.9561 | −0.9364 | −0.7950 | 3.4512 | 3.6167 | 3.8479 |
| (0.25, 0.5, −0.125) | −0.9508 | −0.9148 | −0.8113 | 3.3919 | 3.6840 | 3.8466 |
| (0.25, −0.375, −0.125) | −0.9558 | −0.8985 | −0.8166 | 3.3766 | 3.6842 | 3.8505 |
| (0.25, −0.375, 0) | −0.9437 | −0.9030 | −0.8230 | 3.3787 | 3.6765 | 3.8358 |
| (0.25, 0.5, 0) | −0.9474 | −0.9161 | −0.8200 | 3.3891 | 3.6749 | 3.8341 |
| (0.25, 0.375, 0) | −0.9606 | −0.9192 | −0.8238 | 3.4099 | 3.6686 | 3.8244 |
| (0.25, −0.25, −0.125) | −0.9530 | −0.8831 | −0.8263 | 3.3834 | 3.6731 | 3.8408 |
| (0.5, 0, 0) | −1.0315 | −0.9510 | −0.8264 | 3.5377 | 3.6935 | 3.7958 |
| (0.25, −0.25, 0) | −0.9505 | −0.8841 | −0.8294 | 3.3892 | 3.6696 | 3.8301 |
| (0.5, 0.25, 0) | −1.0069 | −0.9284 | −0.8303 | 3.5104 | 3.7165 | 3.8341 |
| (0.5, 0.5, 0) | −0.9712 | −0.9373 | −0.8354 | 3.4924 | 3.7271 | 3.8629 |
| (0.25, −0.125, −0.125) | −0.9527 | −0.8736 | −0.8359 | 3.4091 | 3.6556 | 3.8193 |
| (0.333, −0.25, 0) | −0.9726 | −0.8935 | −0.8437 | 3.4432 | 3.6966 | 3.8396 |
| (0.333, 0.5, 0) | −0.9434 | −0.9265 | −0.8443 | 3.4425 | 3.7024 | 3.8506 |
| (0.333, 0, 0) | −0.9999 | −0.9069 | −0.8465 | 3.4883 | 3.6714 | 3.7956 |
| (0.333, 0.5, −0.25) | −0.9576 | −0.9110 | −0.8478 | 3.4814 | 3.7223 | 3.8854 |
| (0.333, 0.25, 0) | −0.9872 | −0.9235 | −0.8495 | 3.4792 | 3.6860 | 3.8152 |
| (0.333, 0.25, −0.25) | −0.9512 | −0.9299 | −0.8503 | 3.5167 | 3.6867 | 3.8281 |
| (0.333, 0.5, 0.25) | −0.9664 | −0.9211 | −0.8506 | 3.5268 | 3.7073 | 3.8786 |
| (0.5, 0.5, 0.25) | −0.9712 | −0.9282 | −0.8512 | 3.5373 | 3.7521 | 3.8985 |
| (0.333, −0.25, 0.25) | −0.9700 | −0.9215 | −0.8528 | 3.5233 | 3.6962 | 3.8733 |
| (0.333, 0.5, 0.5) | −0.9516 | −0.9128 | −0.8540 | 3.5841 | 3.7175 | 3.9109 |
| (0.5, 0.25, 0.25) | −0.9788 | −0.9140 | −0.8599 | 3.5159 | 3.7473 | 3.8889 |
| (0.5, 0.25, −0.25) | −0.9885 | −0.9380 | −0.8607 | 3.5477 | 3.7306 | 3.8416 |
| (0.5, 0, 0.25) | −0.9928 | −0.9429 | −0.8608 | 3.5319 | 3.7218 | 3.8245 |
| (0.333, −0.25, 0.5) | −0.9611 | −0.9242 | −0.8618 | 3.5432 | 3.7168 | 3.8793 |
| (0.333, 0, −0.25) | −0.9547 | −0.8991 | −0.8625 | 3.4972 | 3.6677 | 3.8146 |
| (0.333, −0.25, −0.25) | −0.9521 | −0.8847 | −0.8662 | 3.4601 | 3.7033 | 3.8688 |
| (0.333, 0.25, 0.5) | −0.9599 | −0.9146 | −0.8703 | 3.5515 | 3.7176 | 3.9063 |
| (0.333, 0.25, 0.25) | −0.9698 | −0.9171 | −0.8707 | 3.5066 | 3.7165 | 3.8911 |
| (0.5, 0.5, 0.5) | −0.9483 | −0.9040 | −0.8713 | 3.5994 | 3.7695 | 3.9278 |
| (0.333, 0, 0.25) | −0.9997 | −0.9211 | −0.8805 | 3.5129 | 3.7031 | 3.8627 |
| (0.333, 0, 0.5) | −0.9645 | −0.9237 | −0.8900 | 3.5225 | 3.7099 | 3.8605 |
| (0.5, 0.25, 0.5) | −0.9562 | −0.9169 | −0.8915 | 3.5653 | 3.7660 | 3.8674 |
| (0.5, 0, 0.5) | −0.9568 | −0.9372 | −0.9002 | 3.5411 | 3.7510 | 3.8361 |

BoltzTraP2 returned −0.7106 eV for the valence band's top and 3.2694 eV for the conduction band's bottom. Their difference is a gap of 3.980 eV, against 3.949 eV in the run that relaxed the cell, which had rVV10 and other settings. The gap is left as it is, with no hybrid's correction.

A series can swing between its points, so 28 further k-points beside the edges were calculated and kept out of the fit:

| k | V1 calculated | V1 fitted | C1 calculated | C1 fitted |
| --- | --- | --- | --- | --- |
| (−0.007, 0.007, −0.018) | −0.7219 | −0.7219 | 3.3374 | 3.3374 |
| (0.019, −0.039, −0.013) | −0.7223 | −0.7223 | 3.3354 | 3.3354 |
| (−0.047, −0.024, 0.048) | −0.7273 | −0.7272 | 3.3437 | 3.3435 |
| (0.038, −0.102, 0.088) | −0.7268 | −0.7268 | 3.3455 | 3.3457 |
| (−0.007, 0.257, −0.018) | −0.7171 | −0.7171 | 3.2965 | 3.2965 |
| (0.019, 0.211, −0.013) | −0.7196 | −0.7195 | 3.3092 | 3.3092 |
| (−0.047, 0.226, 0.048) | −0.7216 | −0.7219 | 3.3002 | 3.3001 |
| (0.038, 0.148, 0.088) | −0.7270 | −0.7270 | 3.3328 | 3.3328 |
| (−0.007, 0.257, 0.232) | −0.7221 | −0.7221 | 3.3537 | 3.3537 |
| (0.019, 0.211, 0.237) | −0.7270 | −0.7269 | 3.3668 | 3.3668 |
| (−0.047, 0.226, 0.298) | −0.7271 | −0.7273 | 3.3891 | 3.3891 |
| (0.038, 0.148, 0.338) | −0.7356 | −0.7355 | 3.4229 | 3.4226 |
| (−0.007, −0.493, −0.018) | −0.7109 | −0.7109 | 3.2703 | 3.2702 |
| (0.019, 0.461, −0.013) | −0.7116 | −0.7117 | 3.2719 | 3.2718 |
| (−0.047, 0.476, 0.048) | −0.7150 | −0.7151 | 3.2759 | 3.2760 |
| (0.038, 0.398, 0.088) | −0.7188 | −0.7187 | 3.2932 | 3.2931 |
| (−0.007, −0.493, 0.232) | −0.7181 | −0.7182 | 3.3556 | 3.3557 |
| (0.019, 0.461, 0.237) | −0.7209 | −0.7209 | 3.3596 | 3.3598 |
| (−0.047, 0.476, 0.298) | −0.7222 | −0.7223 | 3.3942 | 3.3935 |
| (0.038, 0.398, 0.338) | −0.7284 | −0.7283 | 3.4237 | 3.4231 |
| (0.159, −0.493, −0.018) | −0.7646 | −0.7646 | 3.3243 | 3.3243 |
| (0.185, 0.461, −0.013) | −0.7815 | −0.7817 | 3.3482 | 3.3482 |
| (0.12, 0.476, 0.048) | −0.7474 | −0.7473 | 3.3142 | 3.3142 |
| (0.205, 0.398, 0.088) | −0.8036 | −0.8036 | 3.3921 | 3.3917 |
| (0.159, −0.243, −0.018) | −0.7723 | −0.7720 | 3.3324 | 3.3324 |
| (0.185, −0.289, −0.013) | −0.7870 | −0.7875 | 3.3399 | 3.3399 |
| (0.12, −0.274, 0.048) | −0.7514 | −0.7510 | 3.3223 | 3.3224 |
| (0.205, −0.352, 0.088) | −0.8003 | −0.8006 | 3.3773 | 3.3776 |

Over all the bands, weighted by how near each level is to its edge, the root mean square miss is 0.6 meV. The series doesn't overshoot the calculated edges.

### Valleys and band edges

A valley is a minimum of a band's distance from the gap. Minima with a barrier of under 15 meV between them count as one valley, which is placed at a point of symmetry if it holds one, and its depth is that of its lowest point. These lie within 0.3 eV of their edge. Copies are those that symmetry makes, less any that are joined in that way, and more copies or bands hold more carriers at the same energy.

| Carriers | k | Depth (eV) | Copies | Bands |
| --- | --- | --- | --- | --- |
| holes | (0, 0.5, 0) | 0.000 | 1 | 1 |
| holes | (0.271, −0.139, −0.111) | 0.161 | 2 | 1 |
| holes | (0, 0.5, 0.5) | 0.168 | 1 | 1 |
| holes | (−0.188, 0.25, −0.111) | 0.218 | 2 | 1 |
| electrons | (0, 0.5, 0) | 0.000 | 1 | 1 |
| electrons | (0, 0, 0.5) | 0.276 | 1 | 1 |

The highest valence band is 0.19 eV wide among the calculated points, and the lowest conduction band 0.33 eV.

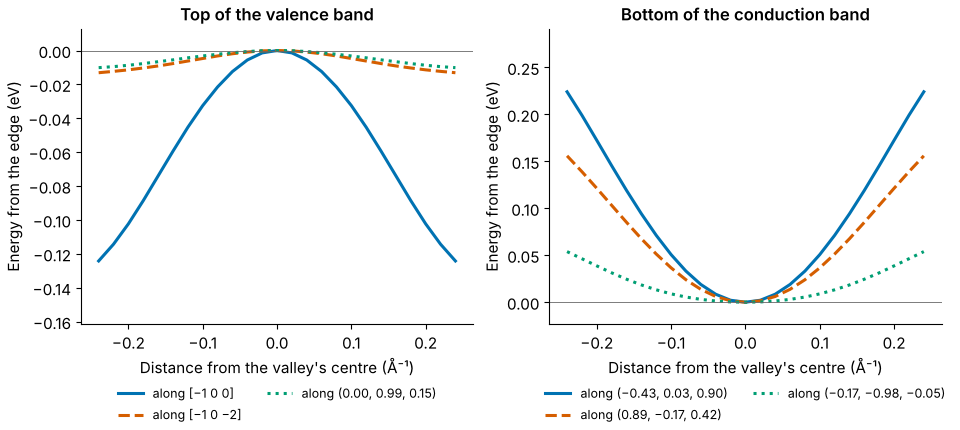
The interpolated bands of LiErAlPbBr9 (F3) near each edge, in r²SCAN, along the three principal axes of that side's conductivity. Thick lines are the band at the edge, and thin ones any of the next three that come into view. The two panels have their own scales.

The band at the holes' edge, in eV from that edge, through k = (0, 0.5, 0):

| Distance (Å⁻¹) | Along [−1 0 0] | Along [−1 0 −2] | Along (0.00, 0.99, 0.15) |
| --- | --- | --- | --- |
| −0.24 | −0.1242 | −0.0131 | −0.0101 |
| −0.22 | −0.1143 | −0.0123 | −0.0095 |
| −0.20 | −0.1023 | −0.0114 | −0.0087 |
| −0.18 | −0.0886 | −0.0103 | −0.0077 |
| −0.16 | −0.0740 | −0.0091 | −0.0066 |
| −0.14 | −0.0594 | −0.0077 | −0.0055 |
| −0.12 | −0.0453 | −0.0062 | −0.0043 |
| −0.10 | −0.0325 | −0.0047 | −0.0032 |
| −0.08 | −0.0215 | −0.0032 | −0.0022 |
| −0.06 | −0.0124 | −0.0019 | −0.0013 |
| −0.04 | −0.0056 | −0.0009 | −0.0006 |
| −0.02 | −0.0014 | −0.0002 | −0.0001 |
| 0.00 | 0.0000 | 0.0000 | 0.0000 |
| 0.02 | −0.0014 | −0.0002 | −0.0001 |
| 0.04 | −0.0056 | −0.0009 | −0.0006 |
| 0.06 | −0.0124 | −0.0019 | −0.0013 |
| 0.08 | −0.0215 | −0.0032 | −0.0022 |
| 0.10 | −0.0325 | −0.0047 | −0.0032 |
| 0.12 | −0.0453 | −0.0062 | −0.0043 |
| 0.14 | −0.0594 | −0.0077 | −0.0055 |
| 0.16 | −0.0740 | −0.0091 | −0.0066 |
| 0.18 | −0.0886 | −0.0103 | −0.0077 |
| 0.20 | −0.1023 | −0.0114 | −0.0087 |
| 0.22 | −0.1143 | −0.0123 | −0.0095 |
| 0.24 | −0.1242 | −0.0131 | −0.0101 |

Its rise is its mean move away from the gap at ±0.04 Å⁻¹, and a parabola has m/mₑ = 3.81 eV Å² × k² over that rise. These masses are the fitted series' at this one point, and the next section's average over all the warm carriers. A rise that is smaller than the fit's miss of 0.6 meV gives only a rough one.

| Along | Rise (meV) | Mass (mₑ) |
| --- | --- | --- |
| [−1 0 0] | 5.60 | 1.1 |
| [−1 0 −2] | 0.90 | 6.8 |
| (0.00, 0.99, 0.15) | 0.60 | 10 |

The band at the electrons' edge, in eV from that edge, through k = (0, 0.5, 0):

| Distance (Å⁻¹) | Along (−0.43, 0.03, 0.90) | Along (0.89, −0.17, 0.42) | Along (−0.17, −0.98, −0.05) |
| --- | --- | --- | --- |
| −0.24 | 0.2241 | 0.1559 | 0.0539 |
| −0.22 | 0.1991 | 0.1390 | 0.0463 |
| −0.20 | 0.1724 | 0.1213 | 0.0387 |
| −0.18 | 0.1454 | 0.1032 | 0.0313 |
| −0.16 | 0.1191 | 0.0851 | 0.0245 |
| −0.14 | 0.0942 | 0.0676 | 0.0184 |
| −0.12 | 0.0712 | 0.0513 | 0.0132 |
| −0.10 | 0.0507 | 0.0366 | 0.0089 |
| −0.08 | 0.0331 | 0.0239 | 0.0055 |
| −0.06 | 0.0189 | 0.0137 | 0.0030 |
| −0.04 | 0.0085 | 0.0061 | 0.0013 |
| −0.02 | 0.0021 | 0.0015 | 0.0003 |
| 0.00 | 0.0000 | 0.0000 | 0.0000 |
| 0.02 | 0.0021 | 0.0015 | 0.0003 |
| 0.04 | 0.0085 | 0.0061 | 0.0013 |
| 0.06 | 0.0189 | 0.0137 | 0.0030 |
| 0.08 | 0.0331 | 0.0239 | 0.0055 |
| 0.10 | 0.0507 | 0.0366 | 0.0089 |
| 0.12 | 0.0712 | 0.0513 | 0.0132 |
| 0.14 | 0.0942 | 0.0676 | 0.0184 |
| 0.16 | 0.1191 | 0.0851 | 0.0245 |
| 0.18 | 0.1454 | 0.1032 | 0.0313 |
| 0.20 | 0.1724 | 0.1213 | 0.0387 |
| 0.22 | 0.1991 | 0.1390 | 0.0463 |
| 0.24 | 0.2241 | 0.1559 | 0.0539 |

Its rises and masses are found in the same way.

| Along | Rise (meV) | Mass (mₑ) |
| --- | --- | --- |
| (−0.43, 0.03, 0.90) | 8.50 | 0.72 |
| (0.89, −0.17, 0.42) | 6.10 | 1.0 |
| (−0.17, −0.98, −0.05) | 1.30 | 4.7 |

### Effective masses

The mass that counts for conduction averages over every valley and band that the carriers occupy. With one time τ between collisions, σ = ne²τ/m, so the calculated σ/τ and n give the tensor 1/m without any knowledge of τ.

For holes at 300 K, BoltzTraP2 returned these densities and conductivities, with σ/τ in 10¹⁶ S/(m s):

| Fermi level into the band (eV) | Holes per cm³ | xx | xy | xz | yy | yz | zz |
| --- | --- | --- | --- | --- | --- | --- | --- |
| −0.260 | 1.31×10¹⁶ | 0.0282 | −0.0001 | 0.0003 | 0.0004 | 0.0000 | 0.0006 |
| −0.240 | 2.83×10¹⁶ | 0.0611 | −0.0003 | 0.0007 | 0.0009 | −0.0001 | 0.0013 |
| −0.220 | 6.14×10¹⁶ | 0.1324 | −0.0007 | 0.0015 | 0.0020 | −0.0001 | 0.0028 |
| −0.200 | 1.33×10¹⁷ | 0.2870 | −0.0015 | 0.0033 | 0.0044 | −0.0003 | 0.0061 |
| −0.180 | 2.88×10¹⁷ | 0.6219 | −0.0032 | 0.0072 | 0.0096 | −0.0006 | 0.0131 |
| −0.160 | 6.25×10¹⁷ | 1.3473 | −0.0069 | 0.0157 | 0.0209 | −0.0012 | 0.0284 |
| −0.140 | 1.35×10¹⁸ | 2.9168 | −0.0149 | 0.0339 | 0.0452 | −0.0027 | 0.0615 |
| −0.120 | 2.92×10¹⁸ | 6.3060 | −0.0320 | 0.0731 | 0.0976 | −0.0058 | 0.1328 |
| −0.100 | 6.31×10¹⁸ | 13.5917 | −0.0686 | 0.1565 | 0.2100 | −0.0125 | 0.2855 |
| −0.080 | 1.35×10¹⁹ | 29.1056 | −0.1447 | 0.3304 | 0.4480 | −0.0265 | 0.6079 |
| −0.060 | 2.87×10¹⁹ | 61.4869 | −0.2962 | 0.6773 | 0.9390 | −0.0551 | 1.2695 |
| −0.040 | 5.93×10¹⁹ | 126.3860 | −0.5698 | 1.3080 | 1.9016 | −0.1094 | 2.5518 |

Between those rows, the 1.0×10¹⁷ holes per cm³ of a net doping of 10¹⁷ have this σ/τ, in the same unit:

```
    0.215734    -0.001103     0.002515
   -0.001103     0.003340    -0.000199
    0.002515    -0.000199     0.004549
```

Dividing by ne²/mₑ = 0.2818, also in that unit, gives 1/m in 1/mₑ:

```
    0.76557    -0.00391     0.00893
   -0.00391     0.01185    -0.00071
    0.00893    -0.00071     0.01614
```

Its principal masses are 1.3 along [1 0 0], over 30 along [1 0 2] and over 30 along (0.00, 0.99, 0.15). The conductivity mass of grains side by side is their harmonic mean, 3.78 mₑ. The Fermi level lies 0.207 eV from the edge, inside the gap, where one parabolic band of free electrons would hold 8.24×10¹⁵ per cm³. The density-of-states mass is therefore (1.00×10¹⁷/8.24×10¹⁵)^(2/3) = 5.28 mₑ.

With four different tenths of the k-points left out of the fit, though never the two at the edges, the conductivity mass is 3.781, 3.776, 3.782 and 3.784. Its largest change, 0.0045 mₑ, is taken as the error from the sampling.

For electrons at 300 K, BoltzTraP2 returned these densities and conductivities, with σ/τ in 10¹⁶ S/(m s):

| Fermi level into the band (eV) | Electrons per cm³ | xx | xy | xz | yy | yz | zz |
| --- | --- | --- | --- | --- | --- | --- | --- |
| −0.220 | 1.01×10¹⁶ | 0.0232 | −0.0028 | −0.0043 | 0.0058 | −0.0006 | 0.0305 |
| −0.200 | 2.19×10¹⁶ | 0.0503 | −0.0061 | −0.0094 | 0.0125 | −0.0012 | 0.0661 |
| −0.180 | 4.74×10¹⁶ | 0.1089 | −0.0132 | −0.0203 | 0.0271 | −0.0026 | 0.1433 |
| −0.160 | 1.03×10¹⁷ | 0.2360 | −0.0287 | −0.0441 | 0.0588 | −0.0056 | 0.3105 |
| −0.140 | 2.23×10¹⁷ | 0.5112 | −0.0621 | −0.0955 | 0.1272 | −0.0122 | 0.6725 |
| −0.120 | 4.82×10¹⁷ | 1.1059 | −0.1343 | −0.2065 | 0.2752 | −0.0265 | 1.4550 |
| −0.100 | 1.04×10¹⁸ | 2.3874 | −0.2893 | −0.4460 | 0.5936 | −0.0573 | 3.1408 |
| −0.080 | 2.24×10¹⁸ | 5.1292 | −0.6192 | −0.9591 | 1.2732 | −0.1241 | 6.7477 |
| −0.060 | 4.77×10¹⁸ | 10.9120 | −1.3064 | −2.0440 | 2.6991 | −0.2683 | 14.3545 |
| −0.040 | 1.00×10¹⁹ | 22.7621 | −2.6790 | −4.2793 | 5.5892 | −0.5778 | 29.9401 |
| −0.020 | 2.03×10¹⁹ | 45.7901 | −5.2099 | −8.6689 | 11.0774 | −1.2332 | 60.2159 |
| 0.000 | 3.91×10¹⁹ | 86.8618 | −9.2858 | −16.6487 | 20.4209 | −2.5765 | 114.1700 |
| +0.020 | 7.03×10¹⁹ | 152.1660 | −14.6543 | −29.7360 | 34.0197 | −5.1561 | 199.8090 |

Between those rows, the 1.0×10¹⁷ electrons per cm³ of a net doping of 10¹⁷ have this σ/τ, in the same unit:

```
    0.2296    -0.0279    -0.0429
   -0.0279     0.0572    -0.0055
   -0.0429    -0.0055     0.3021
```

Dividing by ne²/mₑ = 0.2818, also in that unit, gives 1/m in 1/mₑ:

```
    0.815    -0.099    -0.152
   -0.099     0.203    -0.019
   -0.152    -0.019     1.072
```

Its principal masses are 0.87 along (−0.43, 0.03, 0.90), 1.3 along (0.89, −0.17, 0.42) and 5.4 along (0.17, 0.98, 0.05). The conductivity mass of grains side by side is their harmonic mean, 1.44 mₑ. The Fermi level lies 0.161 eV from the edge, inside the gap, where one parabolic band of free electrons would hold 5.00×10¹⁶ per cm³. The density-of-states mass is therefore (1.00×10¹⁷/5.00×10¹⁶)^(2/3) = 1.59 mₑ.

With four different tenths of the k-points left out of the fit, though never the two at the edges, the conductivity mass is 1.436, 1.436, 1.437 and 1.436. Its largest change, 0.0014 mₑ, is taken as the error from the sampling. BoltzTraP2's four fits and sums, for both carriers, took 12 s on 4 CPUs (AMD EPYC).

Hotter carriers reach further from the edge, where a band is no longer a parabola and other valleys begin:

| Carriers | T (K) | Lightest | Middle | Heaviest | Conductivity mass | Density-of-states mass |
| --- | --- | --- | --- | --- | --- | --- |
| holes | 300 | 1.31 | over 30 | over 30 | 3.78 | 5.28 |
| holes | 600 | 2.08 | over 30 | over 30 | 5.88 | 4.50 |
| holes | 900 | 3.55 | over 30 | over 30 | 9.47 | 4.41 |
| electrons | 300 | 0.875 | 1.31 | 5.40 | 1.44 | 1.59 |
| electrons | 600 | 1.23 | 1.92 | 9.59 | 2.08 | 1.74 |
| electrons | 900 | 1.80 | 2.84 | 15.4 | 3.09 | 1.88 |

### The undoped crystal

A band holds carriers as N = 2(m kT/2πħ²)^(3/2) levels at its edge would, with m the density-of-states mass above. Heat then excites nᵢ = √(N_c N_v) exp(−E_g/2kT) of each kind. The gap is 3.980 eV, as these bands have it, with no hybrid's correction, which may make nᵢ too high, and is kept at its value for atoms at rest.

| T (K) | N_c (per cm³) | N_v (per cm³) | E_g/2kT | nᵢ (per cm³) | Fermi level above the valence top (eV) |
| --- | --- | --- | --- | --- | --- |
| 300 | 5.01×10¹⁹ | 3.05×10²⁰ | 76.98 | 4.58×10⁻¹⁴ | 2.013 |
| 600 | 1.64×10²⁰ | 6.78×10²⁰ | 38.49 | 6410 | 2.027 |
| 900 | 3.35×10²⁰ | 1.21×10²¹ | 25.66 | 4.57×10⁹ | 2.040 |

### The Hall effect

With one kind of carrier alone, a Hall measurement gives n/r in place of the carriers' density n. With one time between collisions, the factor r is 1 for a single parabolic band, and departs from it where bands are warped or where light and heavy carriers conduct together. The sums were taken on a mesh of 75×49×49. For each carrier, S is the sum of v²(−∂f/∂E) along an axis, in 1/mₑ, and A is that of the slopes times the band's curvature in the plane of two axes, in 1/mₑ². For a field along axis 3, r₃ = A₁₂/(S₁S₂), and likewise for the others. None is given where the carriers would have to move along an axis with a mass over 3, since they would hop. A time that changes with energy would raise r. The fit and these sums took 21 s on 16 CPUs (Intel Xeon @ 2.80GHz).

For electrons, axes 1, 2 and 3 lie along (−0.43, 0.03, 0.90), (0.89, −0.17, 0.42) and (−0.17, −0.98, −0.05).

| T (K) | Per cm³ | S₁ | S₂ | S₃ | A₂₃ | A₁₃ | A₁₂ | r₃ |
| --- | --- | --- | --- | --- | --- | --- | --- | --- |
| 300 | 10¹⁷ | 1.143 | 0.7613 | 0.1850 | 0.1406 | 0.2141 | 0.8943 | 1.03 |
| 300 | 10¹⁹ | 1.134 | 0.7531 | 0.1817 | 0.1364 | 0.2085 | 0.8780 | 1.03 |
| 300 | 10²⁰ | 1.056 | 0.6862 | 0.1513 | 0.1013 | 0.1602 | 0.7489 | 1.03 |
| 600 | 10¹⁷ | 0.8135 | 0.5198 | 0.1067 | 0.06198 | 0.09924 | 0.5126 | 1.21 |
| 600 | 10¹⁹ | 0.8074 | 0.5153 | 0.1052 | 0.06053 | 0.09713 | 0.5056 | 1.22 |
| 600 | 10²⁰ | 0.7538 | 0.4768 | 0.09324 | 0.04886 | 0.07985 | 0.4464 | 1.24 |
| 900 | 10¹⁷ | 0.5516 | 0.3516 | 0.06801 | 0.03102 | 0.05035 | 0.2997 | 1.55 |
| 900 | 10¹⁹ | 0.5478 | 0.3492 | 0.06740 | 0.03049 | 0.04952 | 0.2964 | 1.55 |
| 900 | 10²⁰ | 0.5150 | 0.3276 | 0.06215 | 0.02607 | 0.04264 | 0.2679 | 1.59 |

### Limits

A mass's error bar is its largest change when a tenth of the k-points is left out of the fit. That covers the sampling alone, and not the functional or the model. Along (0.17, 0.98, 0.05) the electrons' mass is over 3, so their motion that way would be by hopping, and band transport's values along it aren't to be believed. Spin–orbit coupling is left out of F3-1, though heavy elements make up much of a band edge in the run that relaxed the cell, so that side's mass is uncertain. The 4f electrons are held in the core, so their levels and moments, which may trap or scatter carriers, are left out. No Boltzmann mobility is given for holes. The holes' conductivity mass is over 3 electron masses, so they would go only about an atomic spacing between collisions, and band transport doesn't describe them. No Boltzmann mobility is given for electrons. It would need the static permittivity and the elastic constants of this cell from DFT. Whether the crystal can be doped is a question for its defects.

